# Simulated properties of TaTlRuO5, polymorph S71

The nominal charges in TaTlRuO5 are Ta +5, Tl +1, Ru +4 and O -2. A structure search gave the polymorphs and their orderings their names. “The learned potential” is the interatomic potential of that search. Our DFT code, like VASP, is a plane-wave DFT code. r²SCAN+EpsX is a hybrid whose share of exact exchange is set by the crystal's calculated ε∞. These logs supplement a report on the compound, whose other calculations supply the inputs that aren't derived here.

S57, an ordered state of polymorph S71, as relaxed in r²SCAN+rVV10 with no U, in fractional coordinates:
P-1; a 5.651, b 5.667, c 7.976, α 100.7, β 91.9, γ 118.6
Ta 2i 0.435 0.880 0.678
Tl 2i 0.181 0.381 0.107
Ru 2i 0.870 0.845 0.363
O 2i 0.511 0.777 0.445
O 2i 0.972 0.234 0.445
O 2i 0.701 0.447 0.243
O 2i 0.319 0.102 0.833
O 2i 0.194 0.938 0.238
Ta has 6 O at 1.87–2.24 Å; Tl has 11 O at 2.81–3.11 Å; Ru has 6 O at 1.96–2.04 Å; Ru–Ru contacts of 2.43 Å.
By those neighbours, the Ta polyhedra share edges with one another and form isolated groups; the Tl polyhedra share corners and faces with one another and form sheets; the Ru polyhedra share edges with one another and form isolated groups. All the bonds between cations and anions together form a three-dimensional network.

A calculation below may use another cell or other axes, or relax the structure again.

## Magnetism of TaTlRuO5, polymorph S71

These runs look for the magnetic ground state. They fix a Hubbard U, try several fillings of the open shells, and go on to compare spin orders where there are any to compare.

Starting structure, polymorph S71 (state S57), as r²SCAN+rVV10 relaxed it
atoms  volume (Å³ an atom)
16     13.625

Our DFT code, linear response in r²SCAN+U, polymorph S71, in a first state, with U in = Ru 4.0 eV, cell repeated 2×2×1
Crystal: 64 atoms, lattice volume = 872.006 Å³
Ru (atom 10 and its equivalents): n₀ = 6.1566, χ₀ = -0.6446 eV⁻¹, χ = -0.1819 eV⁻¹, U = 3.760 eV

Our DFT code, linear response in r²SCAN+U, polymorph S71, in the lowest state of the search below, with U in = Ru 3.76 eV, cell repeated 2×2×1
Crystal: 64 atoms, lattice volume = 872.006 Å³
Ru (atom 10 and its equivalents): n₀ = 6.2077, χ₀ = -0.4375 eV⁻¹, χ = -0.1545 eV⁻¹, U = 4.098 eV

U by element, polymorph S71. The U used comes from the state before the last search, as the mean over that element's sites, and the last column is how far it moves when recalculated in that search's lowest state
element  U used (eV)  from             change (eV)
Ru       3.76         linear response  0.34

Occupation-matrix control in r²SCAN+U, polymorph S71, Ru with 3 electrons: 12 of 12 starts converged (the shell has 10 high-spin fillings), and the lowest 10 are listed
start                  above lowest (eV an ion)  gap (eV)  moments (μB)
↑ xz yz, ↓ yz          0.0000                    1.00      Ru +0.62,+0.62
↑ xz yz, ↓ xz          0.0000                    1.00      Ru +0.62,+0.62
↑ z2 xz xy, ↓ none     0.1351                    0.76      O |m| 0.03 to 0.12 Ru +1.24,+1.24
↑ z2 yz x2-y2, ↓ none  0.1351                    0.76      O |m| 0.03 to 0.12 Ru +1.24,+1.24
↑ z2 xz x2-y2, ↓ none  0.1351                    0.76      O |m| 0.03 to 0.12 Ru +1.24,+1.24
↑ xz yz xy, ↓ none     0.1771                    0.34      O |m| 0.02 to 0.15 Ru +1.22,+1.22
↑ z2 xz yz, ↓ none     0.1771                    0.34      O |m| 0.02 to 0.15 Ru +1.22,+1.22
↑ z2 yz xy, ↓ none     0.1771                    0.33      O |m| 0.02 to 0.15 Ru +1.22,+1.22
↑ yz x2-y2 xy, ↓ none  0.1771                    0.34      O |m| 0.02 to 0.15 Ru +1.22,+1.22
↑ z2 x2-y2 xy, ↓ none  0.1771                    0.33      O |m| 0.02 to 0.15 Ru +1.22,+1.22

Our DFT code, U-ramping in r²SCAN+U, polymorph S71 (some columns)
ramp step   1: up U = 0.0000 eV  F+E_penalty+E_count = -60277.05978426 eV  (n_scf = 23, accepted)
ramp step   2: up U = 0.2500 eV  F+E_penalty+E_count = -60276.57644945 eV  (n_scf = 10, accepted)
ramp step   3: up U = 0.5000 eV  F+E_penalty+E_count = -60276.09397780 eV  (n_scf = 10, accepted)
ramp step   4: up U = 1.0000 eV  F+E_penalty+E_count = -60275.13171635 eV  (n_scf = 11, accepted)
ramp step   5: up U = 1.5000 eV  F+E_penalty+E_count = -60274.17329663 eV  (n_scf = 13, accepted)
ramp step   6: up U = 2.2500 eV  F+E_penalty+E_count = -60272.74520965 eV  (n_scf = 20, accepted)
ramp step   7: up U = 3.0000 eV  F+E_penalty+E_count = -60271.34974544 eV  (n_scf = 23, rejected: om_jump)
ramp step   8: up U = 2.6250 eV  F+E_penalty+E_count = -60272.04057002 eV  (n_scf = 20, accepted)
ramp step   9: up U = 3.0000 eV  F+E_penalty+E_count = -60271.34974544 eV  (n_scf = 20, accepted)
ramp step  10: up U = 3.7500 eV  F+E_penalty+E_count = -60270.01345062 eV  (n_scf = 20, rejected: om_jump)
ramp step  11: up U = 3.3750 eV  F+E_penalty+E_count = -60270.67446108 eV  (n_scf = 20, accepted)
ramp step  12: up U = 3.7500 eV  F+E_penalty+E_count = -60270.01345062 eV  (n_scf = 18, accepted)
ramp step  13: up U = 3.7600 eV  F+E_penalty+E_count = -60269.99600400 eV  (n_scf = 11, accepted)

The routes to the ground state at that U, polymorph S71. Each is named for its start, which the run is free to leave. The fillings tried have the nominal charge's count of electrons, or one within an electron of it. Where none of them beat the state that the search began with, an element's lowest filling is that state's
route                          E (eV)        gap (eV)  moments (μB)
lowest of all                  -60270.76099  1.792     Ru -1.00,+1.00
each element's lowest filling  -60270.48262  1.001     Ru +0.62,+0.62
Our code's search              -60270.76099  1.792     Ru -1.00,+1.00
U-ramping                      -60269.996    0.421     Ru +0.58,+0.58

The state that goes on, after relaxation of the cell and atoms in r²SCAN+U+D4, polymorph S71
state      atoms  volume (Å³ an atom)  space group  E (eV)        gap (eV)  moments (μB)
filling 1  16     14.621               P-1          -60272.02571  0.967     Ru +0.63,+0.63

The primitive cell to which the supercells and wavevectors below refer, and its spins, polymorph S71
a =   5.6794   0.0165   0.0773  (Å; length 5.680)
b =  -2.7156   5.0493  -0.0920  (Å; length 5.734)
c =  -0.0993  -1.9025   8.1642  (Å; length 8.384)
element  fractional position   moment (μB)
Ru       0.8727 0.8347 0.3660  +0.63
Ru       0.1292 0.1658 0.6336  +0.63

The order that is called the lowest from here on, polymorph S71
uudd (sizes changed) in 200/010/001

Our DFT code, HSE06, polymorph S71, the lowest order, run in supercell 200/010/001
Crystal: 32 atoms, lattice volume = 467.870 Å³
Magnetization: 0.0000 μB (144.0000 up, 144.0000 down)
Absolute magnetization: 6.2425 μB (∫|ρ↑−ρ↓|, with the PAW one-centre terms)
E sigma→0 (E₀):  -120392.159760 eV

Our DFT code, HSE06, polymorph S71, a rival (uu in 100/010/001), run in supercell 200/010/001
Crystal: 32 atoms, lattice volume = 467.870 Å³
Magnetization: 4.0000 μB (146.0000 up, 142.0000 down)
Absolute magnetization: 4.3651 μB (∫|ρ↑−ρ↓|, with the PAW one-centre terms)
E sigma→0 (E₀):  -120391.760151 eV

That rival above the lowest order, polymorph S71. It is the closest among the orders that fit one supercell with the lowest, kept their moments before the hybrid and differ from it in the fitted pairs' alignments. The hybrid's difference is rounded to a hundredth of a meV
functional  meV a primitive cell
r²SCAN+U    469.353
HSE06       199.800
other orders that lie below that rival in r²SCAN+U and weren't run in HSE06: 18, the nearest within 0.123 meV of the lowest
the r²SCAN+U row takes each order's height over its own supercell's parallel start, and one of those runs lost a spin or changed its size, so that row doesn't compare spin orders alone

No Monte Carlo for polymorph S71, as the fit doesn't determine the couplings: the nearest pair's is undetermined, or its error is over half of the largest
range of the orders' energies, a spin, over k_B (K): 10.7

The lowest order after its own relaxation in r²SCAN+U+D4, polymorph S71. A supercell has its own k-mesh, so this energy doesn't compare with the primitive cell's
state         atoms  volume (Å³ an atom)  space group  E (eV)         gap (eV)  moments (μB)
lowest order  32     14.77                P-1          -120545.76452  2.04      Ru +1.22,+1.22,-1.22,-1.22



Our DFT code, the lowest of the runs with spin–orbit coupling, polymorph S71. Fully relativistic potentials give this energy a zero of its own.
r²SCAN+U gives a shell that isn't half full too little orbital moment, in an f shell by several times, so its orbital and total moments here are unreliable
Magnetization: |M| = 0.0000 μB,  M = (-0.0000, -0.0000, +0.0000) μB
E sigma→0 (E₀):  -120288.393516 eV
--- Hubbard shell moments (per corrected site; Tr N in electrons; μ in μ_B) ---
  shell 0 (Ru): Tr N=6.0785  μ_S=(+1.4814, +0.4050, -0.5867)  μ_L=(+0.0706, +0.0099, -0.0143)  μ=(+1.5520, +0.4149, -0.6010)
  shell 1 (Ru): Tr N=6.0785  μ_S=(+1.4813, +0.4050, -0.5867)  μ_L=(+0.0706, +0.0099, -0.0143)  μ=(+1.5520, +0.4149, -0.6010)
  shell 2 (Ru): Tr N=6.0785  μ_S=(-1.4814, -0.4050, +0.5867)  μ_L=(-0.0706, -0.0099, +0.0143)  μ=(-1.5520, -0.4149, +0.6010)
  shell 3 (Ru): Tr N=6.0785  μ_S=(-1.4813, -0.4050, +0.5867)  μ_L=(-0.0706, -0.0099, +0.0143)  μ=(-1.5520, -0.4149, +0.6010)

Our DFT code, high-frequency dielectric tensor by linear response in HSE06, polymorph S71, and the hybrid's share of exact exchange
  5.550    0.020    0.131
  0.020    5.080    0.074
  0.131    0.074    4.278
3 / trace = 3 / 14.908 = 0.201
Our DFT code warned that the k-mesh looks too coarse for this response.

On the structure relaxed in r2SCAN+EpsX+D4, polymorph S71 (32 atoms, P-1, 14.701 Å³ an atom). The gaps are between the points of a coarse k-mesh, and so are upper limits
method and order                E (eV)         gap (eV)  net moment (μB)  moments (μB)
r2SCAN+EpsX+D4, lowest order    -120523.06397  2.665     0.0              O |m| 0.01 to 0.11 Ru +1.14,+1.14,-1.14,-1.14
r2SCAN+EpsX+D4, parallel spins  -120522.78399  1.933     8.0              O |m| 0.01 to 0.14 Ru +1.16,+1.16,+1.16,+1.16
HSE06+D4, lowest order          -120399.35794  2.006     0.0              O |m| 0.01 to 0.11 Ru +1.11,+1.11,-1.11,-1.11

The lowest order's own cell after that relaxation, and its moments over 0.3 μB, polymorph S71
a =  -2.6831   5.1288  -0.0878  (Å; length 5.789)
b =  -0.1161  -1.9338   8.2579  (Å; length 8.482)
c =   8.4588   5.1176   0.0312  (Å; length 9.886)
element  fractional position   moment (μB)
Ru       0.3846 0.3544 0.4310  +1.14
Ru       0.1155 0.6452 0.0699  +1.14
Ru       0.8846 0.3544 0.9310  -1.14
Ru       0.6155 0.6452 0.5699  -1.14

### Limits

An order is the lowest only among the collinear ones that were tried, and on the one state of the open shells that they started from. Any temperature is for classical spins with fitted couplings. For an open f shell that isn't half filled, those leave out the shell's large anisotropy, and the temperature is no prediction.

## Thermal expansion and heat capacity of polymorph S71

The phonons here are calculated in the learned interatomic potential that was used for the structure search.

A harmonic crystal doesn't expand. A real one does because its frequencies change with strain, so that straining it can lower the phonons' free energy at the cost of some elastic energy. Two routes are taken. The first expands to first order about the static structure, which gives every direction. The second finds the least of the free energy over several volumes, which also gives the bulk modulus against temperature, but it keeps the static shape of the cell at each volume. Neither includes the change of frequency that the phonons' own amplitudes bring.

### Polymorph S71

The structure (P-1, 16 atoms) was taken from DFT and relaxed again in the learned potential, since phonons need a structure at rest in the forces that are used. Its volume went from 13.625 to 13.624 Å³ per atom, a change of 0.0%, and the furthest that an atom moved within the cell was 0.045 Å. The conventional cell is then a = 5.656, b = 5.673 and c = 7.947 Å, with α = 100.7°, β = 91.4° and γ = 118.6°.

The force constants come from moving each of the 16 atoms of the primitive cell by ±0.02 Å along three axes, in a supercell of 3280 atoms whose shortest repeat is 37.2 Å. On a mesh of 12×12×8 wave vectors, which avoids Γ, the frequencies reach 24.87 THz and average 10.23 THz. The lowest is 0.19 THz, so none is imaginary.

The mesh's modes are spread as follows, per atom of the crystal. Each mode is divided among the elements by their shares of its kinetic energy.

| Frequency (THz) | All | O | Ru | Ta | Tl |
| --- | --- | --- | --- | --- | --- |
| 0.00 to 0.83 | 0.0107 | 0.0014 | 0.0018 | 0.0032 | 0.0044 |
| 0.83 to 1.66 | 0.2615 | 0.0065 | 0.0079 | 0.0202 | 0.2269 |
| 1.66 to 2.49 | 0.2080 | 0.0151 | 0.0176 | 0.0414 | 0.1339 |
| 2.49 to 3.32 | 0.1077 | 0.0174 | 0.0154 | 0.0687 | 0.0062 |
| 3.32 to 4.14 | 0.1141 | 0.0219 | 0.0205 | 0.0696 | 0.0021 |
| 4.14 to 4.97 | 0.1095 | 0.0283 | 0.0374 | 0.0432 | 0.0006 |
| 4.97 to 5.80 | 0.1261 | 0.0461 | 0.0374 | 0.0423 | 0.0003 |
| 5.80 to 6.63 | 0.1262 | 0.0734 | 0.0318 | 0.0208 | 0.0002 |
| 6.63 to 7.46 | 0.1006 | 0.0628 | 0.0252 | 0.0125 | 0.0001 |
| 7.46 to 8.29 | 0.1096 | 0.0694 | 0.0352 | 0.0051 | 0.0000 |
| 8.29 to 9.12 | 0.1398 | 0.1157 | 0.0195 | 0.0045 | 0.0000 |
| 9.12 to 9.95 | 0.1490 | 0.1293 | 0.0177 | 0.0020 | 0.0000 |
| 9.95 to 10.78 | 0.0622 | 0.0562 | 0.0046 | 0.0014 | 0.0000 |
| 10.78 to 11.61 | 0.1465 | 0.1302 | 0.0105 | 0.0057 | 0.0000 |
| 11.61 to 12.43 | 0.1420 | 0.1109 | 0.0257 | 0.0054 | 0.0001 |
| 12.43 to 13.26 | 0.0984 | 0.0798 | 0.0152 | 0.0034 | 0.0000 |
| 13.26 to 14.09 | 0.1710 | 0.1513 | 0.0154 | 0.0043 | 0.0000 |
| 14.09 to 14.92 | 0.1030 | 0.0905 | 0.0097 | 0.0027 | 0.0000 |
| 14.92 to 15.75 | 0.0891 | 0.0824 | 0.0054 | 0.0012 | 0.0000 |
| 16.58 to 17.41 | 0.0577 | 0.0524 | 0.0026 | 0.0027 | 0.0000 |
| 17.41 to 18.24 | 0.0707 | 0.0651 | 0.0035 | 0.0021 | 0.0000 |
| 18.24 to 19.07 | 0.1732 | 0.1595 | 0.0103 | 0.0034 | 0.0000 |
| 19.07 to 19.90 | 0.0719 | 0.0672 | 0.0022 | 0.0025 | 0.0000 |
| 19.90 to 20.72 | 0.1224 | 0.1159 | 0.0011 | 0.0054 | 0.0000 |
| 20.72 to 21.55 | 0.0040 | 0.0038 | 0.0000 | 0.0002 | 0.0000 |
| 24.04 to 24.87 | 0.1250 | 0.1225 | 0.0014 | 0.0010 | 0.0000 |

#### Heat capacity and entropy

With x = hν/kT, a mode adds k·x²eˣ/(eˣ − 1)² to the heat capacity, k[x/(eˣ − 1) − ln(1 − e⁻ˣ)] to the entropy, and hν/2 + kT ln(1 − e⁻ˣ) to the free energy. These are averaged over the mesh, and given per atom. The mean square frequency is 147.61 THz², which corresponds to a Debye temperature of (h/k)·√(5⟨ν²⟩/3) = 753 K.

| T (K) | Free energy (meV) | Energy (meV) | Entropy (k) | Cv (k) | Cv (J/(g K)) |
| --- | --- | --- | --- | --- | --- |
| 0 | 63.44 | 63.44 | 0.0000 | 0.0000 | 0.0000 |
| 30 | 63.30 | 63.75 | 0.1767 | 0.3330 | 0.0391 |
| 40 | 63.10 | 64.10 | 0.2900 | 0.4580 | 0.0538 |
| 50 | 62.80 | 64.54 | 0.4044 | 0.5699 | 0.0669 |
| 75 | 61.62 | 66.05 | 0.6850 | 0.8288 | 0.0973 |
| 100 | 59.85 | 68.10 | 0.9574 | 1.0751 | 0.1263 |
| 125 | 57.50 | 70.67 | 1.2226 | 1.3072 | 0.1535 |
| 150 | 54.59 | 73.72 | 1.4800 | 1.5190 | 0.1784 |
| 200 | 47.15 | 81.06 | 1.9675 | 1.8710 | 0.2197 |
| 250 | 37.69 | 89.71 | 2.4146 | 2.1328 | 0.2505 |
| 300 | 26.40 | 99.34 | 2.8213 | 2.3236 | 0.2729 |
| 350 | 13.44 | 109.66 | 3.1905 | 2.4629 | 0.2892 |
| 400 | −1.05 | 120.51 | 3.5264 | 2.5660 | 0.3013 |
| 450 | −16.91 | 131.74 | 3.8333 | 2.6434 | 0.3104 |
| 500 | −34.04 | 143.26 | 4.1150 | 2.7027 | 0.3174 |
| 600 | −71.72 | 166.93 | 4.6157 | 2.7853 | 0.3271 |
| 700 | −113.40 | 191.18 | 5.0493 | 2.8384 | 0.3333 |
| 800 | −158.59 | 215.80 | 5.4308 | 2.8743 | 0.3375 |
| 900 | −206.88 | 240.69 | 5.7709 | 2.8995 | 0.3405 |
| 1000 | −257.95 | 265.76 | 6.0774 | 2.9180 | 0.3427 |

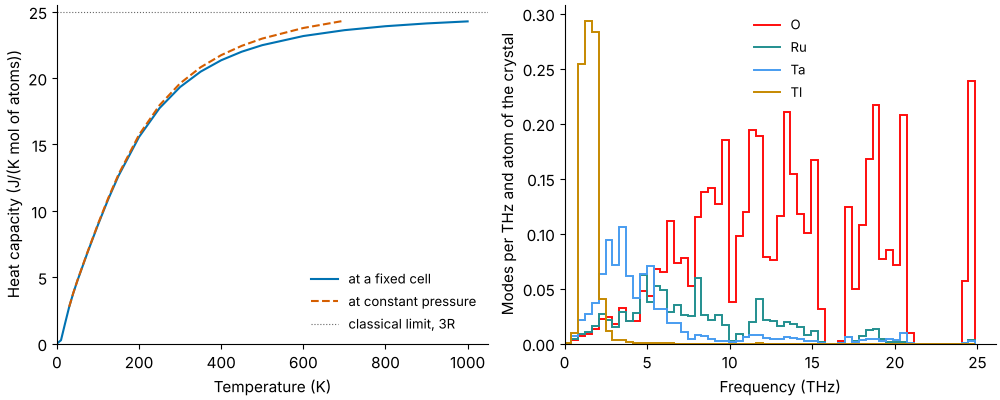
The lattice's heat capacity in S71 (left), and the density of the phonons from which it comes, divided among the elements by their shares of each mode's kinetic energy (right). The curve at constant pressure ends before the strain from warming passes 1.7% in the mean or 3% in one direction.

#### Stiffness

The cell was strained by ±0.6% in each of the six Voigt directions, with shears as engineering strains, and its atoms were relaxed each time. x, y and z are the Cartesian axes in which the conventional cell's unit vectors are a = (1.000, 0.000, 0.000), b = (−0.479, 0.878, 0.000), c = (−0.025, −0.225, 0.974). Stresses are in GPa, and positive in tension.

| Strain | xx | yy | zz | yz | xz | xy | Energy (meV/atom) | Largest shift (Å) |
| --- | --- | --- | --- | --- | --- | --- | --- | --- |
| +xx | 1.261 | 0.372 | 0.225 | −0.042 | −0.052 | −0.037 | 0.322 | 0.010 |
| −xx | −1.301 | −0.377 | −0.232 | 0.042 | 0.048 | 0.038 | 0.330 | 0.010 |
| +yy | 0.364 | 1.012 | 0.236 | 0.057 | −0.023 | −0.020 | 0.260 | 0.014 |
| −yy | −0.378 | −1.041 | −0.257 | −0.050 | 0.025 | 0.019 | 0.265 | 0.014 |
| +zz | 0.220 | 0.235 | 0.428 | 0.044 | −0.061 | 0.026 | 0.111 | 0.014 |
| −zz | −0.233 | −0.259 | −0.461 | −0.038 | 0.061 | −0.030 | 0.117 | 0.014 |
| +yz | −0.040 | 0.051 | 0.037 | 0.106 | −0.008 | 0.005 | 0.027 | 0.012 |
| −yz | 0.037 | −0.055 | −0.044 | −0.100 | 0.008 | −0.005 | 0.026 | 0.012 |
| +xz | −0.050 | −0.025 | −0.061 | −0.010 | 0.138 | −0.035 | 0.035 | 0.014 |
| −xz | 0.048 | 0.023 | 0.057 | 0.006 | −0.139 | 0.036 | 0.035 | 0.013 |
| +xy | −0.040 | −0.024 | 0.025 | 0.007 | −0.035 | 0.301 | 0.077 | 0.006 |
| −xy | 0.039 | 0.020 | −0.028 | −0.005 | 0.035 | −0.301 | 0.076 | 0.006 |

Each column of the stiffness is the difference between two such stresses over 0.012. So C₁₁ = (1.261 − (−1.301))/0.012 = 213.5 GPa. Making the matrix symmetric and giving it the relaxed structure's symmetry changes no entry by more than 0.4 GPa.

| C (GPa) | xx | yy | zz | yz | xz | xy |
| --- | --- | --- | --- | --- | --- | --- |
| xx | 213.5 | 62.1 | 37.9 | −6.7 | −8.3 | −6.4 |
| yy | 62.1 | 171.0 | 41.1 | 8.9 | −4.0 | −3.4 |
| zz | 37.9 | 41.1 | 74.0 | 6.8 | −10.0 | 4.6 |
| yz | −6.7 | 8.9 | 6.8 | 17.2 | −1.3 | 0.9 |
| xz | −8.3 | −4.0 | −10.0 | −1.3 | 23.1 | −5.9 |
| xy | −6.4 | −3.4 | 4.6 | 0.9 | −5.9 | 50.2 |

Its least eigenvalue is 15.4 GPa, so it resists every strain. Its inverse is the compliance S, and one over the sum of S's upper left nine entries is the static bulk modulus under even pressure, 59.4 GPa.

#### Grüneisen parameters

The force constants were calculated again in each of the twelve strained cells. A mode with eigenvector e and angular frequency ω then has γᵢ = −⟨e|∂D/∂εᵢ|e⟩/(2ω²) = −∂ln ω/∂εᵢ, where D is the dynamical matrix, and its volume parameter is the mean of γ along x, y and z. The optical modes at Γ are these. Modes within 0.005 THz share their mean. No separate long-range electric term is added to the phonons, so the splitting of longitudinal from transverse optical modes is missing at Γ and rough near it.

| Mode | THz | Mostly | γ xx | γ yy | γ zz | γ volume |
| --- | --- | --- | --- | --- | --- | --- |
| 4 | 1.52 | Tl 98% | 1.97 | 3.53 | 4.36 | 3.29 |
| 5 | 1.63 | Tl 89% | 2.82 | 3.66 | 3.96 | 3.48 |
| 6 | 1.67 | Tl 64% | 3.72 | 0.51 | 2.73 | 2.32 |
| 7 | 1.73 | Tl 64% | 1.75 | 4.35 | 5.31 | 3.80 |
| 8 | 1.80 | Tl 96% | 3.03 | 1.32 | 2.58 | 2.31 |
| 9 | 1.86 | Tl 64% | 4.46 | 6.10 | 7.10 | 5.89 |
| 10 | 2.45 | Ta 61% | −0.20 | 0.50 | 2.19 | 0.83 |
| 11 | 3.15 | Ta 70% | 3.45 | −0.98 | 0.49 | 0.99 |
| 12 | 4.83 | O 38% | −0.83 | −1.25 | 0.79 | −0.43 |
| 13 | 5.06 | Ta 52% | 0.46 | 0.33 | 0.47 | 0.42 |
| 14 | 5.10 | Ru 42% | 0.99 | −0.60 | 0.29 | 0.23 |
| 15 | 5.71 | O 43% | −0.68 | 0.22 | 0.52 | 0.02 |
| 16 | 6.03 | O 82% | −0.39 | −1.28 | 0.99 | −0.23 |
| 17 | 6.23 | O 72% | 0.10 | −1.27 | 0.47 | −0.23 |
| 18 | 6.77 | O 54% | 0.15 | −0.57 | 0.56 | 0.05 |
| 19 | 6.78 | O 50% | −0.35 | 0.16 | 0.39 | 0.07 |
| 20 | 8.19 | Ru 65% | −0.85 | 0.08 | 0.49 | −0.09 |
| 21 | 8.70 | O 86% | 0.15 | 0.09 | 0.41 | 0.22 |
| 22 | 8.81 | O 76% | 0.11 | 0.50 | 0.33 | 0.31 |
| 23 | 9.28 | O 96% | −0.35 | 0.11 | −0.04 | −0.09 |
| 24 | 9.59 | O 91% | 0.70 | −0.09 | 0.00 | 0.20 |
| 25 | 9.76 | O 74% | −0.01 | 0.48 | 0.19 | 0.22 |
| 26 | 9.96 | O 91% | −1.98 | 0.92 | −0.18 | −0.41 |
| 27 | 11.11 | O 91% | 0.67 | 0.29 | 0.21 | 0.39 |
| 28 | 11.37 | O 87% | 1.42 | 2.07 | 0.42 | 1.30 |
| 29 | 11.46 | O 84% | 0.86 | 2.15 | 0.56 | 1.19 |
| 30 | 11.90 | O 72% | 2.01 | 0.87 | 0.21 | 1.03 |
| 31 | 11.94 | O 68% | 0.96 | 0.79 | 0.14 | 0.63 |
| 32 | 12.65 | O 83% | 0.96 | 0.39 | 0.34 | 0.56 |
| 33 | 13.41 | O 83% | 0.85 | 1.11 | 0.08 | 0.68 |
| 34 | 13.43 | O 96% | −0.99 | 0.61 | 0.05 | −0.11 |
| 35 | 13.71 | O 90% | 0.80 | 0.14 | 0.30 | 0.41 |
| 36 | 14.64 | O 88% | 0.77 | 0.92 | 0.24 | 0.64 |
| 37 | 14.97 | O 92% | 1.15 | 0.00 | 0.21 | 0.46 |
| 38 | 15.12 | O 91% | 1.05 | 0.39 | 0.48 | 0.64 |
| 39 | 17.06 | O 90% | 0.94 | 0.27 | 0.34 | 0.51 |
| 40 | 18.10 | O 94% | 0.64 | 0.48 | 0.30 | 0.47 |
| 41 | 18.22 | O 85% | −0.03 | 0.47 | 0.18 | 0.21 |
| 42 | 18.43 | O 92% | 0.29 | 0.46 | 0.18 | 0.31 |
| 43 | 18.78 | O 97% | 0.62 | 0.24 | 0.16 | 0.34 |
| 44 | 19.17 | O 94% | 0.59 | 0.50 | 0.19 | 0.43 |
| 45 | 20.62 | O 94% | 0.55 | 0.96 | 0.26 | 0.59 |
| 46 | 20.67 | O 95% | 0.62 | 0.53 | 0.23 | 0.46 |
| 47 | 24.44 | O 99% | 0.55 | 0.60 | 0.20 | 0.45 |
| 48 | 24.79 | O 99% | 0.62 | 0.60 | 0.21 | 0.48 |

Over the whole mesh, with the branches numbered by frequency at each wave vector:

| Branch | Range (THz) | Mean γ | Its standard deviation | Heat capacity at 300 K (k) | Mostly |
| --- | --- | --- | --- | --- | --- |
| 1 | 0.19 to 1.22 | 3.71 | 1.26 | 0.998 | Tl 81% |
| 2 | 0.22 to 1.28 | 3.08 | 0.93 | 0.997 | Tl 87% |
| 3 | 0.43 to 1.37 | 4.37 | 1.01 | 0.997 | Tl 92% |
| 4 | 1.25 to 1.71 | 2.52 | 0.82 | 0.995 | Tl 82% |
| 5 | 1.39 to 1.84 | 2.90 | 0.86 | 0.994 | Tl 87% |
| 6 | 1.47 to 1.94 | 2.47 | 0.62 | 0.993 | Tl 89% |
| 7 | 1.66 to 2.67 | 1.87 | 0.97 | 0.990 | Ta 39% |
| 8 | 1.80 to 2.91 | 1.83 | 0.95 | 0.988 | Ta 42% |
| 9 | 1.88 to 3.46 | 0.90 | 0.72 | 0.982 | Ta 61% |
| 10 | 2.40 to 3.75 | 0.68 | 0.29 | 0.978 | Ta 58% |
| 11 | 3.15 to 4.08 | 0.43 | 0.27 | 0.972 | Ta 63% |
| 12 | 3.86 to 4.83 | 0.16 | 0.26 | 0.960 | Ta 47% |
| 13 | 4.49 to 5.11 | 0.12 | 0.23 | 0.954 | Ru 36% |
| 14 | 4.74 to 5.43 | 0.24 | 0.20 | 0.945 | Ta 48% |
| 15 | 5.38 to 5.96 | 0.35 | 0.18 | 0.935 | O 44% |
| 16 | 5.57 to 6.30 | 0.10 | 0.24 | 0.926 | O 44% |
| 17 | 6.15 to 6.60 | 0.12 | 0.16 | 0.916 | O 73% |
| 18 | 6.57 to 7.59 | 0.03 | 0.08 | 0.902 | O 66% |
| 19 | 6.81 to 7.81 | −0.06 | 0.11 | 0.895 | O 62% |
| 20 | 7.73 to 8.24 | −0.02 | 0.07 | 0.875 | O 52% |
| 21 | 7.95 to 8.89 | 0.22 | 0.24 | 0.863 | O 84% |
| 22 | 8.40 to 8.97 | 0.25 | 0.22 | 0.854 | O 79% |
| 23 | 8.78 to 9.42 | 0.25 | 0.25 | 0.841 | O 90% |
| 24 | 9.05 to 9.69 | 0.20 | 0.18 | 0.831 | O 79% |
| 25 | 9.64 to 9.95 | 0.13 | 0.06 | 0.820 | O 92% |
| 26 | 9.93 to 10.74 | −0.14 | 0.15 | 0.797 | O 90% |
| 27 | 10.85 to 11.34 | 0.71 | 0.14 | 0.774 | O 91% |
| 28 | 11.14 to 11.71 | 0.65 | 0.38 | 0.763 | O 88% |
| 29 | 11.41 to 12.03 | 0.92 | 0.18 | 0.754 | O 83% |
| 30 | 11.55 to 12.24 | 0.74 | 0.20 | 0.746 | O 79% |
| 31 | 11.94 to 12.86 | 0.72 | 0.10 | 0.729 | O 73% |
| 32 | 12.60 to 13.23 | 0.54 | 0.19 | 0.708 | O 83% |
| 33 | 13.10 to 13.60 | 0.16 | 0.26 | 0.692 | O 90% |
| 34 | 13.46 to 13.81 | 0.32 | 0.10 | 0.683 | O 89% |
| 35 | 13.60 to 14.20 | 0.49 | 0.09 | 0.671 | O 86% |
| 36 | 14.07 to 14.73 | 0.61 | 0.04 | 0.656 | O 86% |
| 37 | 14.68 to 15.07 | 0.60 | 0.04 | 0.636 | O 92% |
| 38 | 15.09 to 15.42 | 0.43 | 0.03 | 0.622 | O 93% |
| 39 | 16.98 to 17.70 | 0.51 | 0.03 | 0.552 | O 91% |
| 40 | 17.62 to 18.33 | 0.35 | 0.12 | 0.525 | O 92% |
| 41 | 18.10 to 18.53 | 0.25 | 0.07 | 0.510 | O 91% |
| 42 | 18.45 to 18.96 | 0.34 | 0.08 | 0.498 | O 93% |
| 43 | 18.74 to 19.22 | 0.34 | 0.07 | 0.489 | O 91% |
| 44 | 19.18 to 19.96 | 0.45 | 0.08 | 0.469 | O 94% |
| 45 | 19.94 to 20.60 | 0.51 | 0.08 | 0.444 | O 94% |
| 46 | 20.41 to 20.78 | 0.40 | 0.05 | 0.434 | O 95% |
| 47 | 24.35 to 24.62 | 0.41 | 0.03 | 0.318 | O 98% |
| 48 | 24.60 to 24.87 | 0.43 | 0.03 | 0.311 | O 98% |

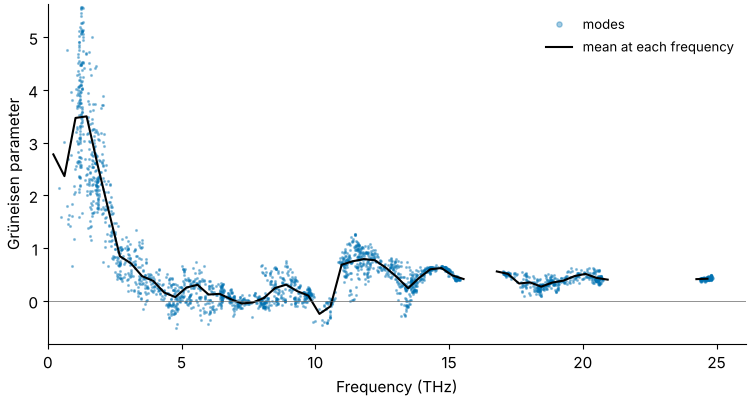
The volume Grüneisen parameters of 2,500 modes of S71 picked at random from the mesh, of which 8 lie outside the plot. A positive one softens as the crystal swells. Modes with a negative one hold 11.9% of the heat capacity at 300 K.

#### Expansion to first order

Warming at a fixed cell builds up a thermal pressure, positive in compression, whose slope with temperature is Σ c·γᵢ/V over the modes, where c is a mode's heat capacity. Letting the cell yield turns that into α = S·Σ c·γ/V. At 300 K, Cv = 2.3236 k per atom and V = 13.624 Å³ per atom, so Cv/V = 2.3548 MPa/K.

| Direction | γ, weighted by heat capacity | Thermal pressure's slope (MPa/K) | α (10⁻⁶/K) |
| --- | --- | --- | --- |
| xx | 0.801 | 1.887 | 0.82 |
| yy | 0.779 | 1.835 | 3.71 |
| zz | 1.086 | 2.557 | 36.59 |
| yz | −0.130 | −0.306 | −32.90 |
| xz | −0.029 | −0.069 | 12.74 |
| xy | 0.087 | 0.206 | 3.24 |

The first three add up to a volume coefficient of 41.1×10⁻⁶/K, and the shears are engineering strains. The tensor's principal values are −5.7, 2.8, 44.0×10⁻⁶/K. Zero-point motion alone swells the static cell by 0.48% in volume. The heat capacity at constant pressure adds T·V·α·C·α, which is 0.0331 k per atom at 300 K.

| T (K) | γ = αBV/Cv | α along a (10⁻⁶/K) | along b | along c | α volume | Volume over the static one (%) | Cp (J/(K mol of atoms)) |
| --- | --- | --- | --- | --- | --- | --- | --- |
| 30 | 3.370 | −0.34 | 0.16 | 20.55 | 19.15 | 0.499 | 2.775 |
| 40 | 3.023 | −0.25 | 0.08 | 25.27 | 23.63 | 0.520 | 3.820 |
| 50 | 2.728 | −0.17 | −0.02 | 28.41 | 26.54 | 0.545 | 4.758 |
| 75 | 2.175 | −0.12 | −0.22 | 33.18 | 30.77 | 0.618 | 6.931 |
| 100 | 1.813 | −0.12 | −0.20 | 35.94 | 33.27 | 0.698 | 9.002 |
| 125 | 1.572 | −0.07 | −0.01 | 37.71 | 35.08 | 0.783 | 10.956 |
| 150 | 1.408 | 0.03 | 0.26 | 38.92 | 36.51 | 0.873 | 12.742 |
| 200 | 1.210 | 0.32 | 0.84 | 40.42 | 38.64 | 1.061 | 15.721 |
| 250 | 1.101 | 0.59 | 1.32 | 41.28 | 40.10 | 1.258 | 17.953 |
| 300 | 1.037 | 0.82 | 1.69 | 41.82 | 41.12 | 1.461 | 19.595 |
| 350 | 0.995 | 0.99 | 1.96 | 42.17 | 41.84 | 1.669 | 20.809 |
| 400 | 0.967 | 1.12 | 2.17 | 42.42 | 42.37 | 1.880 | 21.721 |
| 450 | 0.948 | 1.22 | 2.32 | 42.59 | 42.77 | 2.093 | 22.420 |
| 500 | 0.934 | 1.30 | 2.44 | 42.73 | 43.07 | 2.307 | 22.968 |
| 600 | 0.915 | 1.41 | 2.60 | 42.90 | 43.48 | 2.740 | 23.764 |
| 700 | 0.903 | 1.49 | 2.71 | 43.01 | 43.75 | 3.176 | 24.314 |

Under 30 K the mesh is too coarse for the few modes that count. By 800 K the strain from warming has passed 1.7% in the mean or 3% in one direction, and a theory of first order gives no value.

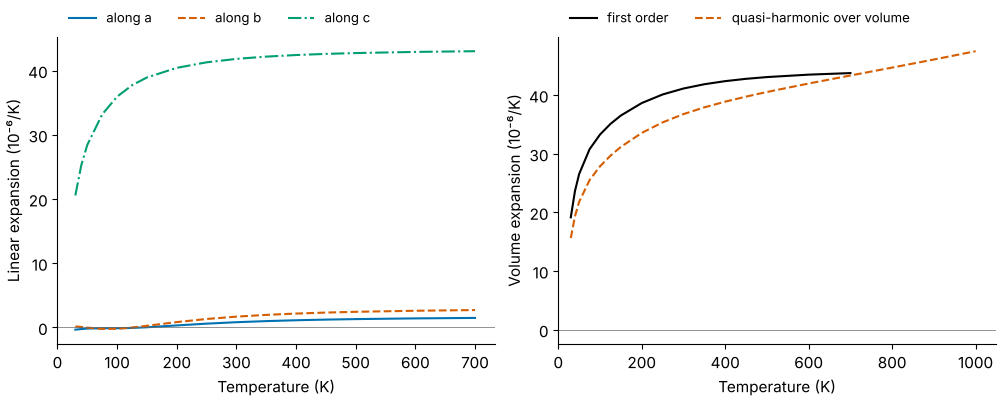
The coefficients of thermal expansion of S71, along the conventional cell's axes to first order (left) and of its volume (right). The first-order curves end before the strain from warming passes 1.7% in the mean or 3% in one direction. The quasi-harmonic curve ends where its least free energy leaves the volumes in the fit, or at 1,000 K.

#### The quasi-harmonic approximation over volume

At each of these volumes the cell's shape and the atoms were relaxed in the static potential, and the phonons were calculated again. Energies are in meV per atom, the static one being measured from the static minimum.

| Change (%) | Volume (Å³/atom) | Static energy | Static pressure (GPa) | Lowest mode (THz) | Mean (THz) | Phonons' free energy at 0 K | 300 K | 600 K | 900 K | In the fit |
| --- | --- | --- | --- | --- | --- | --- | --- | --- | --- | --- |
| −3.5 | 13.147 | 3.46 | 2.441 | 0.21 | 10.363 | 64.28 | 28.69 | −67.48 | −200.64 | yes |
| −2.0 | 13.351 | 1.08 | 1.306 | 0.20 | 10.299 | 63.89 | 27.64 | −69.41 | −203.49 | yes |
| −1.0 | 13.488 | 0.26 | 0.626 | 0.20 | 10.261 | 63.65 | 26.99 | −70.63 | −205.27 | yes |
| 0.0 | 13.624 | 0.00 | 0.000 | 0.19 | 10.226 | 63.44 | 26.40 | −71.71 | −206.88 | yes |
| 1.0 | 13.760 | 0.24 | −0.553 | 0.18 | 10.191 | 63.22 | 25.76 | −72.92 | −208.66 | yes |
| 2.0 | 13.896 | 0.93 | −1.075 | 0.17 | 10.160 | 63.03 | 25.21 | −73.94 | −210.16 | yes |
| 3.5 | 14.101 | 2.72 | −1.717 | 0.16 | 10.118 | 62.77 | 24.36 | −75.54 | −212.54 | yes |
| 5.0 | 14.305 | 5.26 | −2.238 | 0.15 | 10.077 | 62.51 | 23.44 | −77.29 | −215.14 | yes |
| 7.0 | 14.578 | 9.47 | −2.655 | 0.10 | 10.039 | 62.28 | 22.49 | −79.10 | −217.82 | yes |
| 9.5 | 14.918 | 15.33 | −2.812 | 0.03 | 10.016 | 62.13 | 21.68 | −80.68 | −220.19 | no |

Modes that are imaginary or under 0.1 THz are left out of the sums, and take their entropy with them. So the fit uses the longest run of volumes round the static one in which a real lowest mode keeps a third of its frequency, the share that is left out changes by under 0.05%, the cell relaxed, and the results lie on smooth curves.

The static energy is fitted by a third-order Birch–Murnaghan curve, which gives the calculated pressures within 0.10 GPa, and the phonons' free energy by a parabola, which misses it at 300 K by at most 0.065 meV per atom. Their sum F is least at the equilibrium volume. There B = V·∂²F/∂V², α = (∂s/∂V)/B with s the entropy, and Cp = Cv + T·V·B·α².

| T (K) | Volume (Å³/atom) | B (GPa) | α volume (10⁻⁶/K) | The same to first order | Cp (J/(K mol of atoms)) |
| --- | --- | --- | --- | --- | --- |
| 0 | 13.6799 | 58.1 | 0.0 | 0.0 | 0.000 |
| 50 | 13.6874 | 57.7 | 21.8 | 26.5 | 4.773 |
| 75 | 13.6957 | 57.3 | 25.5 | 30.8 | 6.935 |
| 100 | 13.7050 | 56.9 | 27.9 | 33.3 | 8.998 |
| 125 | 13.7146 | 56.5 | 29.7 | 35.1 | 10.944 |
| 150 | 13.7253 | 56.1 | 31.2 | 36.5 | 12.723 |
| 200 | 13.7475 | 55.3 | 33.5 | 38.6 | 15.688 |
| 250 | 13.7711 | 54.4 | 35.3 | 40.1 | 17.903 |
| 300 | 13.7961 | 53.6 | 36.8 | 41.1 | 19.529 |
| 350 | 13.8219 | 52.7 | 37.9 | 41.8 | 20.726 |
| 400 | 13.8484 | 51.8 | 38.9 | 42.4 | 21.622 |
| 450 | 13.8755 | 51.0 | 39.7 | 42.8 | 22.306 |
| 500 | 13.9034 | 50.1 | 40.5 | 43.1 | 22.839 |
| 600 | 13.9610 | 48.4 | 42.0 | 43.5 | 23.608 |
| 700 | 14.0207 | 46.6 | 43.3 | 43.7 | 24.135 |
| 800 | 14.0826 | 44.9 | 44.7 | none | 24.521 |
| 900 | 14.1466 | 43.1 | 46.1 | none | 24.823 |
| 1000 | 14.2128 | 41.4 | 47.5 | none | 25.072 |

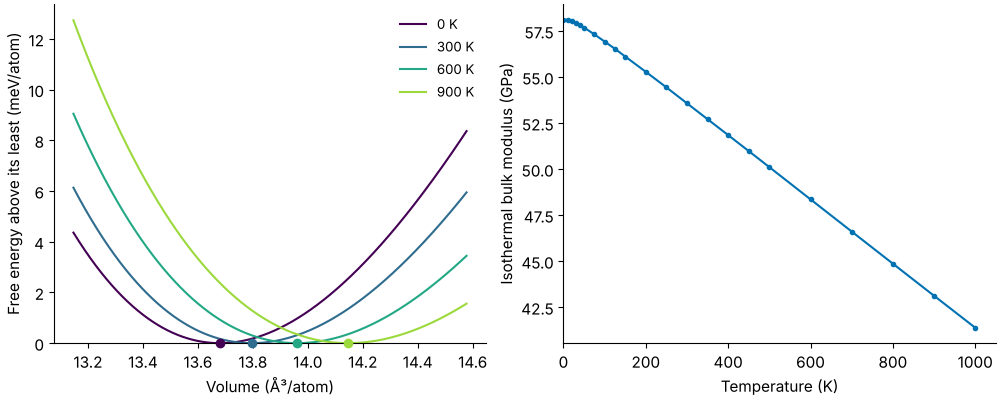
The fitted quasi-harmonic free energy of S71 against volume, each curve measured from its own lowest value, with a dot on each minimum that lies inside the range (left). The bulk modulus is the curvature at the minimum (right).

#### Error bars

The first-order calculation was repeated with a supercell of 1360 atoms, a mesh of 8×8×6 and strains of ±1.0%. Its lowest mode is 0.27 THz. At 300 K the two runs give the following.

| Run | α along a (10⁻⁶/K) | along b | along c | α volume | γ = αBV/Cv | Static B (GPa) | Cp (J/(K mol of atoms)) | Entropy (J/(K mol of atoms)) |
| --- | --- | --- | --- | --- | --- | --- | --- | --- |
| Main | 0.82 | 1.69 | 41.82 | 41.12 | 1.04 | 59.37 | 19.59 | 23.46 |
| Repeated | 3.94 | 0.86 | 34.91 | 37.17 | 0.93 | 59.02 | 19.54 | 23.46 |

The fit over volume was repeated without an outer volume.

| Fit | B (GPa) | α volume (10⁻⁶/K) |
| --- | --- | --- |
| All volumes | 53.57 | 36.75 |
| Without the smallest | 54.09 | 36.13 |
| Without the largest | 53.73 | 36.87 |

| Value | Source | Arithmetic | Change |
| --- | --- | --- | --- |
| Volume expansion, first order (10⁻⁶/K) | supercell, mesh and strain | 37.17 − 41.12 | −3.95 |
| Volume expansion, first order (10⁻⁶/K) | the two theories | 36.75 − 41.12 | −4.37 |
| Volume expansion, quasi-harmonic over volume (10⁻⁶/K) | the two theories | 41.12 − 36.75 | 4.37 |
| Volume expansion, quasi-harmonic over volume (10⁻⁶/K) | the fit's range | 36.13 − 36.75 | −0.62 |
| Grüneisen parameter, αBV/Cv | supercell, mesh and strain | 0.93 − 1.04 | −0.11 |
| Grüneisen parameter, αBV/Cv | the two theories | −4.37 × 0.0252, which is BV/Cv in 10⁶ K | −0.11 |
| Cp (J/(K mol of atoms)) | supercell, mesh and strain | 19.54 − 19.59 | −0.05 |
| Cp (J/(K mol of atoms)) | the expansion's bar | 2 × 5.89/52.52 × 0.28, which is Cp − Cv; 52.52 is the sum of the principal expansions without their signs | 0.06 |
| Vibrational entropy (J/(K mol of atoms)) | supercell, mesh and strain | 23.46 − 23.46 | 0.00 |
| Static bulk modulus (GPa) | supercell, mesh and strain | 59.02 − 59.37 | −0.35 |
| Bulk modulus, quasi-harmonic over volume (GPa) | the fit's range | 54.09 − 53.57 | 0.52 |

A value's bar is the root of the sum of the squares of its changes, and at least one in the last place that is printed.

### The polymorph's values

| At 300 K | Value | Error bar | The bar covers |
| --- | --- | --- | --- |
| Volume expansion, first order (10⁻⁶/K) | 41.1 | ±5.9 | supercell, mesh and strain; the two theories |
| Volume expansion, quasi-harmonic over volume (10⁻⁶/K) | 36.8 | ±4.4 | the two theories; the fit's range |
| Grüneisen parameter, αBV/Cv | 1.04 | ±0.16 | supercell, mesh and strain; the two theories |
| Cp (J/(K mol of atoms)) | 19.59 | ±0.08 | supercell, mesh and strain; the expansion's bar |
| Vibrational entropy (J/(K mol of atoms)) | 23.46 | ±0.01 | supercell, mesh and strain |
| Static bulk modulus (GPa) | 59.4 | ±0.3 | supercell, mesh and strain |
| Bulk modulus, quasi-harmonic over volume (GPa) | 53.6 | ±0.5 | the fit's range |
| Cp (J/(g K)) | 0.277 | ±0.001 | supercell, mesh and strain; the expansion's bar |
| Debye temperature of the hot limit, from the mean square frequency (K) | 753 | not calculated | nothing |

The linear expansion of S71 at 300 K, to first order and in 10⁻⁶/K, is:

| Run | Along a | Along b | Along c | Least principal value | Middle | Greatest |
| --- | --- | --- | --- | --- | --- | --- |
| Main | 0.8 | 1.7 | 41.8 | −5.7 | 2.8 | 44.0 |
| Repeated with other settings | 3.9 | 0.9 | 34.9 | −4.8 | 4.6 | 37.3 |

No bar covers anharmonicity beyond the quasi-harmonic level or the functional's error. The potential has no spins, so magnetic order, its heat capacity and its coupling to the lattice are left out. No separate long-range electric term is added to the phonons, so the splitting of longitudinal from transverse optical modes is missing at Γ and rough near it. Values above room temperature assume that the phase survives.

## Inelastic neutron scattering of polymorph S71

The phonons here are calculated in the learned interatomic potential that was used for the structure search.

A neutron that creates a phonon loses that phonon's energy, so the scattering at each momentum transfer Q maps the spectrum. For one mode of angular frequency ω and eigenvector e, the strength is |Σ b·exp(−Q·U·Q/2)·(Q·e)/√m|²·(n + 1)·ħ/(2ω). Σ runs over the primitive cell's N atoms, b is the natural element's coherent scattering length in pymatgen's table, U the atom's mean square displacement, m its mass and n the mode's occupation. The dynamical matrix is taken at Q with the atoms' positions in its phases, so e already holds the phase factor through which the atoms interfere. S(Q, E) is the sum of the strengths in an energy bin, averaged over the directions of Q, and divided by N and by the bin's width. Modes under 0.1 THz are left out.

### Polymorph S71

The phonons are the learned potential's, from a supercell of 3280 atoms. In each of 40 shells of Q, 0.25 1/Å thick, 100 vectors were drawn at random. The table gives S(Q, E) in thousandths of fm² per meV and atom, averaged over ranges of Q in 1/Å. Empty rows are skipped. Below the optical modes the scattering comes from few of the vectors, and is the least sure. Warming fills the low modes, but its thermal factor also weakens every one-phonon line, so the warm spectrum can lie under the cold one at high energies.

| Energy (meV) | 20 K, Q 0 to 2 | 20 K, Q 2 to 4 | 20 K, Q 4 to 6 | 20 K, Q 6 to 8 | 20 K, Q 8 to 10 | 300 K, Q 2 to 10 |
| --- | --- | --- | --- | --- | --- | --- |
| 0.0 to 2.6 | 0.3 | 1.0 | 10.3 | 14.0 | 45.0 | 116.6 |
| 2.6 to 5.2 | 3.6 | 34.5 | 91.6 | 169.9 | 255.4 | 444.1 |
| 5.2 to 7.8 | 4.7 | 35.7 | 96.0 | 173.4 | 286.1 | 341.5 |
| 7.8 to 10.4 | 2.4 | 17.1 | 41.9 | 85.6 | 124.3 | 156.9 |
| 10.4 to 13.0 | 0.9 | 10.7 | 24.6 | 49.3 | 78.2 | 85.9 |
| 13.0 to 15.7 | 1.1 | 10.7 | 26.2 | 58.1 | 77.1 | 77.4 |
| 15.7 to 18.3 | 0.5 | 5.4 | 12.6 | 29.4 | 35.9 | 33.9 |
| 18.3 to 20.9 | 0.9 | 9.4 | 25.1 | 49.7 | 67.0 | 55.5 |
| 20.9 to 23.5 | 1.0 | 10.9 | 28.5 | 51.4 | 78.8 | 56.5 |
| 23.5 to 26.1 | 0.9 | 9.9 | 22.2 | 46.2 | 66.9 | 45.0 |
| 26.1 to 28.7 | 1.0 | 13.5 | 32.4 | 58.1 | 81.6 | 53.7 |
| 28.7 to 31.3 | 0.8 | 9.3 | 21.3 | 46.8 | 60.5 | 38.1 |
| 31.3 to 33.9 | 0.9 | 10.0 | 24.6 | 44.8 | 61.5 | 37.5 |
| 33.9 to 36.5 | 1.2 | 12.7 | 30.1 | 59.2 | 80.9 | 46.7 |
| 36.5 to 39.1 | 1.8 | 13.3 | 33.9 | 59.1 | 89.3 | 48.0 |
| 39.1 to 41.7 | 1.5 | 10.5 | 28.0 | 50.1 | 69.9 | 38.6 |
| 41.7 to 44.3 | 0.6 | 6.8 | 17.6 | 27.5 | 43.3 | 23.1 |
| 44.3 to 47.0 | 1.1 | 9.1 | 22.7 | 39.5 | 63.5 | 30.6 |
| 47.0 to 49.6 | 1.6 | 13.2 | 33.8 | 62.3 | 87.9 | 44.9 |
| 49.6 to 52.2 | 0.6 | 5.4 | 16.1 | 25.6 | 40.8 | 19.4 |
| 52.2 to 54.8 | 1.0 | 6.8 | 17.3 | 31.6 | 46.2 | 22.7 |
| 54.8 to 57.4 | 2.6 | 10.4 | 29.7 | 50.5 | 81.4 | 37.7 |
| 57.4 to 60.0 | 1.3 | 7.6 | 20.0 | 35.1 | 54.2 | 25.7 |
| 60.0 to 62.6 | 1.1 | 5.8 | 14.4 | 26.3 | 42.0 | 19.3 |
| 62.6 to 65.2 | 0.7 | 4.6 | 12.3 | 21.4 | 33.0 | 15.4 |
| 67.8 to 70.4 | 0.0 | 0.3 | 0.8 | 2.0 | 2.2 | 1.1 |
| 70.4 to 73.0 | 0.5 | 4.5 | 10.9 | 18.8 | 28.8 | 13.3 |
| 73.0 to 75.6 | 0.7 | 4.2 | 11.8 | 22.0 | 34.7 | 15.3 |
| 75.6 to 78.3 | 1.6 | 8.3 | 23.2 | 41.9 | 68.0 | 29.6 |
| 78.3 to 80.9 | 0.7 | 3.9 | 10.0 | 18.8 | 25.8 | 12.3 |
| 80.9 to 83.5 | 0.4 | 2.8 | 7.1 | 13.0 | 21.5 | 9.1 |
| 83.5 to 86.1 | 0.8 | 6.4 | 17.2 | 29.3 | 46.0 | 20.2 |
| 99.1 to 101.7 | 0.9 | 3.2 | 8.0 | 14.0 | 21.3 | 9.3 |
| 101.7 to 104.3 | 0.9 | 2.8 | 8.2 | 14.2 | 21.3 | 9.3 |

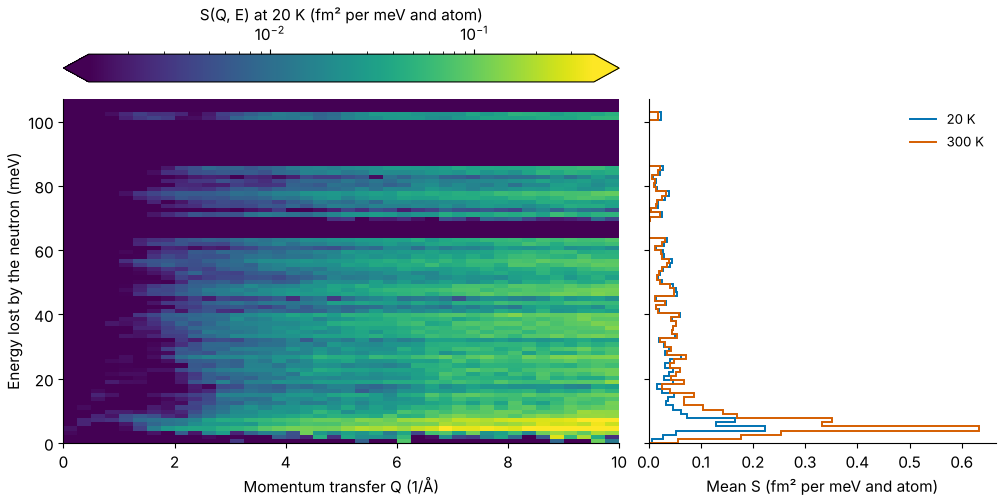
The coherent one-phonon scattering by a powder of S71 at 20 K (left, on a logarithmic scale), and its mean over Q from 2 to 10 1/Å at two temperatures (right). The speckle comes from sampling 100 vectors in each shell of Q.

These are the peaks of the mean spectrum at 20 K. A peak is a bin, 1.30 meV wide, that stands over three combined standard errors above the dip between it and any higher one. The search starts after the first bin that lies wholly above 0.1 THz, and at most the ten highest are listed.

| Energy (meV) | THz | S (fm² per meV and atom) | Standard error of S over ten batches of directions |
| --- | --- | --- | --- |
| 4.6 | 1.10 | 0.2223 | ±0.0049 |
| 7.2 | 1.73 | 0.1659 | ±0.0032 |
| 15.0 | 3.63 | 0.0494 | ±0.0017 |
| 18.9 | 4.57 | 0.0461 | ±0.0022 |
| 22.8 | 5.52 | 0.0464 | ±0.0025 |
| 26.7 | 6.47 | 0.0616 | ±0.0017 |
| 37.2 | 8.99 | 0.0525 | ±0.0014 |
| 39.8 | 9.62 | 0.0595 | ±0.0018 |
| 46.3 | 11.20 | 0.0536 | ±0.0014 |
| 56.7 | 13.72 | 0.0446 | ±0.0013 |

### Limits

The bars cover the sampling alone. Incoherent scattering, absorption, scattering by several phonons and the modes' widths are left out, as is which Q and E an instrument can reach. No separate long-range electric term is added to the phonons, so the splitting of longitudinal from transverse optical modes is missing at Γ and rough near it. The potential has no spins, and magnetic scattering is left out.

## Powder patterns and thermal motion of polymorph S71

DFT here is VASP in r²SCAN+rVV10.

The phonons here are calculated in the learned interatomic potential that was used for the structure search.

A powder pattern is how a laboratory would recognise the phase. The lines' places follow from the cell by Bragg's law, λ = 2d sin θ, and their strengths from the structure factor F = Σ f·exp(−2π² g·U·g)·exp(2πi g·r), summed over the atoms. Here g is the reciprocal vector of length 1/d, r an atom's place, U its tensor of mean square displacements, and f its scattering strength. For X-rays f starts at the atomic number and falls with sin θ/λ, and for neutrons it's a fixed length, which doesn't grow with the atomic number. Both come from standard tables for neutral, natural atoms. The wavelength is set to λ = 1.5406 Å (copper Kα₁) throughout.

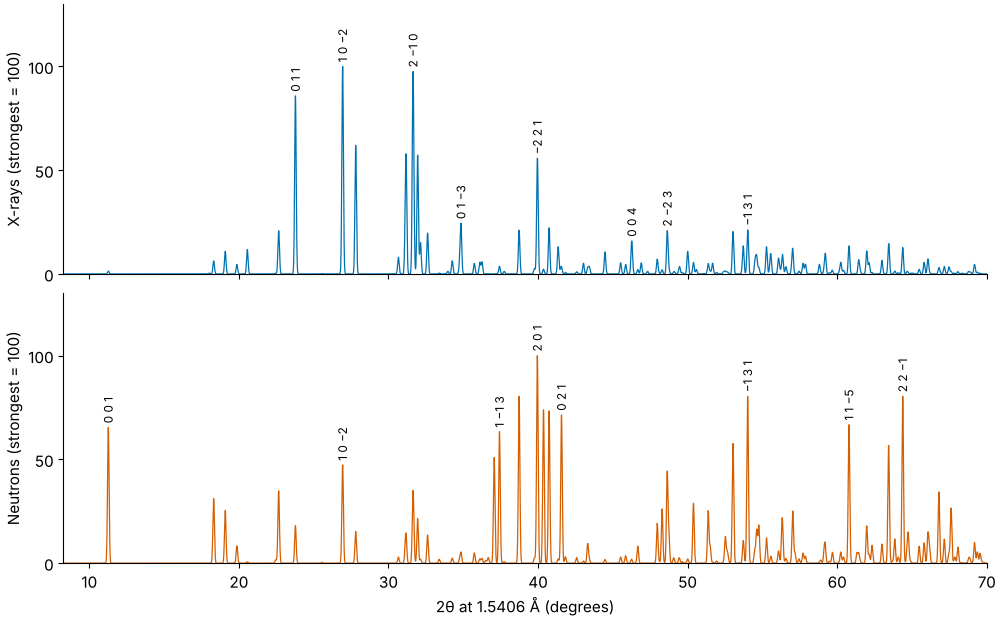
The calculated powder pattern of S71, for X-rays (top) and neutrons (bottom). Lines are given a full width of 0.12°, and some strong peaks are labelled, in the conventional cell of S71, by the reflection that adds the most at their top.

### Polymorph S71

DFT's static cell, in P-1, has a = 5.651, b = 5.667 and c = 7.976 Å, with α = 100.7°, β = 91.9° and γ = 118.6°. The thermal strain comes from the learned potential's phonons in twelve strained cells. To first order it is the elastic compliance times Σ E·γ/V, where E is a mode's energy with its zero-point part, γ its Grüneisen tensor and V the volume. At 300 K that gives 0.09%, 0.14% and 1.35% along a, b and c. The cell then has a = 5.656, b = 5.675 and c = 8.084 Å, with α = 101.3°, β = 91.8° and γ = 118.5°, which is 1.5% larger in volume. The fractional coordinates are left as DFT's.

#### Thermal motion

An atom of mass m has U = Σ E·e·e*/(m·ω²), averaged over the mesh's wave vectors and summed over the branches, where E is a mode's energy with its zero-point part and e the atom's part of its eigenvector. These come from the learned potential's harmonic phonons, on a mesh of 12×12×8. A finite mesh misses a little of the longest waves' motion. At 300 K the distinct sites have the following, in Å², with B = 8π²U for the mean.

| Element and Wyckoff letter | x | y | z | Least U | Middle | Greatest | Mean U | B |
| --- | --- | --- | --- | --- | --- | --- | --- | --- |
| O i | 0.5105 | 0.7766 | 0.4454 | 0.0053 | 0.0071 | 0.0083 | 0.0069 | 0.55 |
| O i | 0.9722 | 0.2342 | 0.4451 | 0.0052 | 0.0066 | 0.0086 | 0.0068 | 0.54 |
| O i | 0.7007 | 0.4471 | 0.2425 | 0.0050 | 0.0094 | 0.0102 | 0.0082 | 0.65 |
| O i | 0.3191 | 0.1022 | 0.8326 | 0.0057 | 0.0068 | 0.0098 | 0.0074 | 0.59 |
| O i | 0.1936 | 0.9377 | 0.2384 | 0.0050 | 0.0103 | 0.0114 | 0.0089 | 0.70 |
| Ru i | 0.8701 | 0.8447 | 0.3627 | 0.0036 | 0.0041 | 0.0053 | 0.0043 | 0.34 |
| Ta i | 0.4349 | 0.8798 | 0.6775 | 0.0039 | 0.0047 | 0.0063 | 0.0050 | 0.39 |
| Tl i | 0.1808 | 0.3807 | 0.1072 | 0.0151 | 0.0153 | 0.0183 | 0.0162 | 1.28 |

| T (K) | Mean U of O | Mean U of Ru | Mean U of Ta | Mean U of Tl |
| --- | --- | --- | --- | --- |
| 0 | 0.0031 | 0.0009 | 0.0008 | 0.0017 |
| 100 | 0.0040 | 0.0017 | 0.0018 | 0.0056 |
| 200 | 0.0057 | 0.0030 | 0.0034 | 0.0109 |
| 300 | 0.0077 | 0.0043 | 0.0050 | 0.0162 |
| 400 | 0.0098 | 0.0057 | 0.0066 | 0.0216 |
| 600 | 0.0142 | 0.0085 | 0.0099 | 0.0323 |
| 900 | 0.0209 | 0.0127 | 0.0148 | 0.0485 |

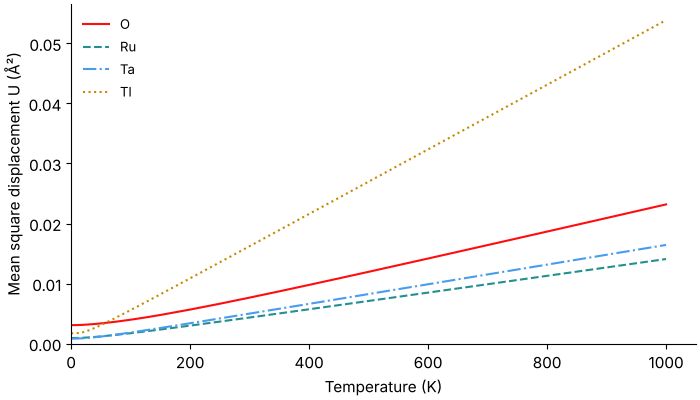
The harmonic mean square displacement along one direction in S71, averaged over directions and over each element's atoms. What remains at 0 K is zero-point motion.

#### The strongest X-ray line, worked through

For 1 0 −2, d = 3.3074 Å, so 2θ = 26.94° and sin θ/λ = 0.1512 per Å. Each element's sum is over its atoms in the calculated cell of 16, and holds their phases and thermal factors.

| Element | f (electrons) | Sum, real part | Imaginary part |
| --- | --- | --- | --- |
| O | 6.45 | −0.838 | 0.000 |
| Ru | 37.89 | 1.218 | 0.000 |
| Ta | 65.12 | 1.739 | 0.000 |
| Tl | 72.81 | 1.898 | 0.000 |

Adding f times each sum gives |F| = 292.2 electrons. The line's strength is |F|² times the number of equivalent reflections, 2, times the Lorentz and polarisation factor (1 + cos²2θ)/(sin²θ·cos θ) = 34.0. Neutrons have the same form without the factor 1 + cos²2θ.

#### Lines

From 2θ = 3.1° to 70°, 145 distinct reflections reach 1% of the strongest for X-rays or for neutrons. Reflections that overlap are listed apart.

| h k l | d (Å) | 2θ (°) | Equivalents | X-ray F (electrons) | X-ray strength (strongest = 100) | Neutron F (fm) | Neutron strength (strongest = 100) |
| --- | --- | --- | --- | --- | --- | --- | --- |
| 0 0 1 | 7.8452 | 11.27 | 2 | 14.1 | 1.4 | 16.2 | 74.1 |
| 1 −1 0 | 4.8468 | 18.29 | 2 | 2.3 | 0.0 | 5.9 | 3.8 |
| 0 1 0 | 4.8402 | 18.31 | 2 | 49.0 | 6.3 | 17.2 | 32.0 |
| 0 1 −1 | 4.6458 | 19.09 | 2 | 67.4 | 10.9 | 17.0 | 28.7 |
| 1 0 −1 | 4.4656 | 19.87 | 2 | 45.4 | 4.6 | 10.1 | 9.5 |
| 1 −1 1 | 4.3157 | 20.56 | 2 | 75.6 | 11.8 | 2.9 | 0.7 |
| −1 1 1 | 3.9546 | 22.46 | 2 | 13.3 | 0.3 | 5.0 | 1.8 |
| 0 0 2 | 3.9226 | 22.65 | 2 | 73.8 | 9.2 | 17.6 | 22.1 |
| 1 0 1 | 3.9195 | 22.67 | 2 | 84.1 | 11.9 | 15.9 | 18.0 |
| 0 1 1 | 3.7389 | 23.78 | 2 | 237.4 | 85.8 | 17.7 | 20.5 |
| 1 0 −2 | 3.3074 | 26.94 | 2 | 292.2 | 100.0 | 32.4 | 53.7 |
| 1 −1 2 | 3.2057 | 27.81 | 2 | 237.9 | 62.0 | 18.9 | 17.3 |
| −1 1 2 | 2.9134 | 30.66 | 2 | 95.2 | 8.0 | 9.1 | 3.3 |
| 1 0 2 | 2.8711 | 31.13 | 2 | 127.4 | 14.0 | 12.9 | 6.5 |
| 1 1 −1 | 2.8663 | 31.18 | 2 | 239.5 | 49.2 | 17.7 | 12.1 |
| 2 −1 0 | 2.8262 | 31.63 | 2 | 303.3 | 76.4 | 27.9 | 29.5 |
| 1 1 0 | 2.8223 | 31.68 | 2 | 185.8 | 28.6 | 19.0 | 13.7 |
| 1 −2 1 | 2.7988 | 31.95 | 2 | 265.2 | 57.2 | 25.7 | 24.4 |
| 1 −2 0 | 2.7828 | 32.14 | 2 | 136.9 | 15.1 | 7.7 | 2.2 |
| 0 1 2 | 2.7433 | 32.61 | 2 | 159.1 | 19.7 | 20.8 | 15.4 |
| −2 1 1 | 2.6813 | 33.39 | 2 | 23.7 | 0.4 | 7.9 | 2.1 |
| 2 −1 1 | 2.6371 | 33.97 | 2 | 42.6 | 1.3 | 0.6 | 0.0 |
| 0 0 3 | 2.6151 | 34.26 | 2 | 95.1 | 6.3 | 9.2 | 2.8 |
| 1 1 −2 | 2.5787 | 34.76 | 2 | 87.3 | 5.2 | 8.1 | 2.1 |
| 0 1 −3 | 2.5725 | 34.85 | 2 | 185.3 | 23.1 | 13.3 | 5.6 |
| 1 −2 2 | 2.5104 | 35.74 | 2 | 89.5 | 5.1 | 13.7 | 5.6 |
| 1 1 1 | 2.4856 | 36.11 | 2 | 94.3 | 5.5 | 6.9 | 1.4 |
| −1 2 1 | 2.4760 | 36.25 | 2 | 96.8 | 5.8 | 9.4 | 2.6 |
| 2 0 −1 | 2.4486 | 36.67 | 2 | 14.5 | 0.1 | 10.3 | 3.0 |
| 2 −2 0 | 2.4234 | 37.07 | 2 | 0.8 | 0.0 | 45.1 | 57.3 |
| 1 −1 3 | 2.4013 | 37.42 | 2 | 79.9 | 3.7 | 50.9 | 71.8 |
| 2 −2 1 | 2.3818 | 37.74 | 2 | 46.9 | 1.2 | 5.4 | 0.8 |
| 0 2 −2 | 2.3229 | 38.73 | 2 | 196.9 | 20.7 | 59.0 | 90.5 |
| 2 −1 2 | 2.2652 | 39.76 | 2 | 70.9 | 2.5 | 10.7 | 2.8 |
| 2 0 1 | 2.2549 | 39.95 | 2 | 224.2 | 25.1 | 63.7 | 100.0 |
| −2 2 1 | 2.2543 | 39.96 | 2 | 249.5 | 31.0 | 23.6 | 13.7 |
| 2 0 −2 | 2.2328 | 40.36 | 2 | 68.3 | 2.3 | 58.9 | 83.8 |
| −1 1 3 | 2.2131 | 40.74 | 2 | 215.8 | 22.2 | 59.1 | 83.2 |
| 1 0 3 | 2.1821 | 41.34 | 2 | 168.2 | 13.1 | 9.8 | 2.2 |
| 1 1 −3 | 2.1742 | 41.50 | 2 | 53.2 | 1.3 | 2.3 | 0.1 |
| 0 2 1 | 2.1709 | 41.57 | 2 | 80.7 | 3.0 | 59.4 | 80.9 |
| 2 −2 2 | 2.1579 | 41.83 | 2 | 39.2 | 0.7 | 12.4 | 3.5 |
| 1 −2 3 | 2.1215 | 42.58 | 2 | 49.8 | 1.1 | 11.8 | 3.1 |
| 0 1 3 | 2.1002 | 43.03 | 2 | 110.8 | 5.2 | 7.2 | 1.1 |
| −1 2 2 | 2.0870 | 43.32 | 2 | 84.0 | 2.9 | 22.3 | 10.6 |
| 1 1 2 | 2.0821 | 43.43 | 2 | 89.2 | 3.3 | 9.2 | 1.8 |
| 0 2 −3 | 2.0355 | 44.47 | 2 | 164.6 | 10.6 | 9.8 | 2.0 |
| 0 1 −4 | 1.9911 | 45.52 | 2 | 120.4 | 5.4 | 13.1 | 3.4 |
| −2 2 2 | 1.9773 | 45.86 | 2 | 111.7 | 4.6 | 14.4 | 4.0 |
| 0 0 4 | 1.9613 | 46.25 | 2 | 176.8 | 11.2 | 10.5 | 2.1 |
| 2 0 2 | 1.9598 | 46.29 | 2 | 126.5 | 5.7 | 1.5 | 0.0 |
| −2 1 3 | 1.9448 | 46.67 | 2 | 77.7 | 2.1 | 22.2 | 9.3 |
| 2 0 −3 | 1.9357 | 46.90 | 2 | 123.7 | 5.3 | 1.6 | 0.0 |
| 1 0 −4 | 1.9194 | 47.32 | 2 | 60.1 | 1.2 | 0.9 | 0.0 |
| 2 −1 3 | 1.8950 | 47.97 | 2 | 143.9 | 6.8 | 34.7 | 21.6 |
| 1 −1 4 | 1.8830 | 48.29 | 2 | 78.3 | 2.0 | 40.9 | 29.6 |
| 2 −2 3 | 1.8707 | 48.63 | 2 | 227.2 | 16.5 | 52.0 | 47.4 |
| 0 2 2 | 1.8695 | 48.67 | 2 | 124.5 | 5.0 | 10.6 | 2.0 |
| 1 −3 1 | 1.8667 | 48.74 | 2 | 74.8 | 1.8 | 28.9 | 14.6 |
| 3 −1 0 | 1.8551 | 49.07 | 2 | 39.7 | 0.5 | 12.7 | 2.8 |
| 1 2 −2 | 1.8420 | 49.44 | 2 | 73.9 | 1.7 | 12.7 | 2.7 |
| 1 2 0 | 1.8409 | 49.47 | 2 | 80.3 | 2.0 | 3.6 | 0.2 |
| 2 1 −2 | 1.8226 | 50.00 | 2 | 149.3 | 6.7 | 2.0 | 0.1 |
| 1 −3 0 | 1.8225 | 50.01 | 2 | 110.2 | 3.7 | 11.5 | 2.2 |
| 1 −3 2 | 1.8095 | 50.39 | 2 | 136.4 | 5.5 | 44.5 | 32.6 |
| 3 −2 1 | 1.8030 | 50.59 | 2 | 85.3 | 2.1 | 0.9 | 0.0 |
| 3 −1 1 | 1.7771 | 51.37 | 2 | 133.1 | 5.0 | 42.2 | 28.4 |
| 1 −2 4 | 1.7728 | 51.51 | 2 | 66.6 | 1.2 | 23.3 | 8.7 |
| 2 −3 2 | 1.7677 | 51.67 | 2 | 136.4 | 5.2 | 5.0 | 0.4 |
| −1 1 4 | 1.7594 | 51.93 | 2 | 51.0 | 0.7 | 8.5 | 1.1 |
| −1 2 3 | 1.7446 | 52.40 | 2 | 65.4 | 1.2 | 6.1 | 0.6 |
| 0 2 −4 | 1.7410 | 52.52 | 2 | 69.7 | 1.3 | 30.3 | 14.1 |
| 1 0 4 | 1.7375 | 52.63 | 2 | 50.6 | 0.7 | 17.7 | 4.8 |
| 1 1 3 | 1.7355 | 52.70 | 2 | 43.5 | 0.5 | 13.5 | 2.8 |
| −3 1 2 | 1.7254 | 53.03 | 2 | 278.7 | 20.4 | 65.6 | 65.1 |
| 1 2 −3 | 1.7067 | 53.66 | 2 | 68.4 | 1.2 | 0.9 | 0.0 |
| 1 2 1 | 1.7050 | 53.72 | 2 | 224.9 | 12.9 | 28.8 | 12.3 |
| −2 2 3 | 1.6969 | 53.99 | 2 | 153.5 | 5.9 | 52.3 | 40.3 |
| −1 3 1 | 1.6960 | 54.02 | 2 | 253.2 | 16.1 | 61.4 | 55.3 |
| 0 1 4 | 1.6830 | 54.48 | 2 | 73.5 | 1.3 | 19.9 | 5.7 |
| 3 −2 2 | 1.6817 | 54.52 | 2 | 155.5 | 6.0 | 11.0 | 1.8 |
| 2 1 −3 | 1.6790 | 54.62 | 2 | 179.8 | 7.9 | 35.0 | 17.7 |
| 1 −3 3 | 1.6753 | 54.75 | 2 | 80.4 | 1.6 | 28.3 | 11.5 |
| 2 0 3 | 1.6747 | 54.77 | 2 | 79.6 | 1.5 | 25.5 | 9.4 |
| 0 3 −1 | 1.6607 | 55.27 | 2 | 234.1 | 13.1 | 31.3 | 13.8 |
| 2 0 −4 | 1.6537 | 55.52 | 2 | 129.1 | 3.9 | 0.6 | 0.0 |
| 3 0 −1 | 1.6526 | 55.57 | 2 | 167.9 | 6.7 | 16.4 | 3.8 |
| 3 0 0 | 1.6388 | 56.07 | 2 | 178.4 | 7.4 | 21.9 | 6.7 |
| 0 3 −2 | 1.6362 | 56.17 | 2 | 87.4 | 1.8 | 4.7 | 0.3 |
| 3 −1 2 | 1.6326 | 56.31 | 2 | 123.2 | 3.5 | 34.8 | 16.7 |
| −2 1 4 | 1.6313 | 56.35 | 2 | 172.9 | 6.8 | 28.0 | 10.7 |
| 2 −3 3 | 1.6257 | 56.57 | 2 | 124.1 | 3.5 | 13.7 | 2.6 |
| 3 −3 0 | 1.6156 | 56.95 | 2 | 88.8 | 1.8 | 6.1 | 0.5 |
| 3 −3 1 | 1.6138 | 57.02 | 2 | 219.6 | 10.7 | 37.6 | 19.1 |
| 0 3 0 | 1.6134 | 57.04 | 2 | 65.2 | 0.9 | 26.3 | 9.4 |
| 0 1 −5 | 1.6098 | 57.18 | 2 | 18.4 | 0.1 | 20.0 | 5.4 |
| 2 −2 4 | 1.6029 | 57.45 | 2 | 78.2 | 1.3 | 13.2 | 2.3 |
| 3 0 −2 | 1.5962 | 57.71 | 2 | 92.5 | 1.9 | 17.3 | 4.0 |
| 0 2 3 | 1.5960 | 57.72 | 2 | 121.9 | 3.2 | 10.9 | 1.6 |
| 2 −1 4 | 1.5920 | 57.87 | 2 | 147.2 | 4.7 | 16.9 | 3.8 |
| 0 0 5 | 1.5690 | 58.80 | 2 | 146.6 | 4.5 | 4.3 | 0.2 |
| −3 1 3 | 1.5668 | 58.90 | 2 | 51.3 | 0.5 | 11.4 | 1.7 |
| 1 0 −5 | 1.5614 | 59.12 | 2 | 88.9 | 1.6 | 19.5 | 4.9 |
| 3 0 1 | 1.5598 | 59.19 | 2 | 98.4 | 2.0 | 22.5 | 6.4 |
| 2 1 2 | 1.5594 | 59.20 | 2 | 156.7 | 5.0 | 15.1 | 2.9 |
| −2 3 2 | 1.5590 | 59.22 | 2 | 114.7 | 2.7 | 1.5 | 0.0 |
| −3 3 1 | 1.5528 | 59.48 | 2 | 52.6 | 0.6 | 8.9 | 1.0 |
| 0 3 −3 | 1.5486 | 59.66 | 2 | 82.9 | 1.4 | 8.8 | 1.0 |
| 3 −3 2 | 1.5479 | 59.69 | 2 | 50.6 | 0.5 | 20.1 | 5.1 |
| 1 2 −4 | 1.5351 | 60.24 | 2 | 164.9 | 5.4 | 22.0 | 6.0 |
| −1 3 2 | 1.5308 | 60.42 | 2 | 91.4 | 1.6 | 16.4 | 3.3 |
| 1 1 −5 | 1.5226 | 60.79 | 2 | 262.4 | 13.3 | 78.0 | 74.5 |
| 3 −2 3 | 1.5214 | 60.84 | 2 | 46.5 | 0.4 | 12.4 | 1.9 |
| 0 3 1 | 1.5106 | 61.32 | 2 | 13.2 | 0.0 | 21.3 | 5.5 |
| 1 −3 4 | 1.5080 | 61.43 | 2 | 186.3 | 6.5 | 20.7 | 5.1 |
| 2 1 −4 | 1.5060 | 61.53 | 2 | 90.7 | 1.5 | 9.4 | 1.1 |
| 1 −2 5 | 1.4962 | 61.97 | 2 | 244.8 | 11.1 | 41.4 | 20.4 |
| −3 2 3 | 1.4928 | 62.13 | 2 | 170.8 | 5.4 | 20.0 | 4.8 |
| 3 0 −3 | 1.4885 | 62.33 | 2 | 59.3 | 0.6 | 28.8 | 9.8 |
| −1 2 4 | 1.4744 | 62.99 | 2 | 191.4 | 6.5 | 30.0 | 10.5 |
| 1 1 4 | 1.4652 | 63.43 | 2 | 246.0 | 10.6 | 72.4 | 60.2 |
| 3 −1 3 | 1.4645 | 63.47 | 2 | 162.9 | 4.7 | 20.7 | 4.9 |
| 2 −3 4 | 1.4598 | 63.70 | 2 | 0.3 | 0.0 | 9.4 | 1.0 |
| −2 2 4 | 1.4567 | 63.85 | 2 | 89.0 | 1.4 | 34.0 | 13.2 |
| −1 1 5 | 1.4519 | 64.09 | 2 | 58.4 | 0.6 | 17.1 | 3.3 |
| 2 2 −1 | 1.4460 | 64.38 | 2 | 272.5 | 12.6 | 89.7 | 90.5 |
| −3 3 2 | 1.4451 | 64.42 | 2 | 31.2 | 0.2 | 9.5 | 1.0 |
| 3 0 2 | 1.4401 | 64.67 | 2 | 83.3 | 1.2 | 25.6 | 7.3 |
| 3 −3 3 | 1.4386 | 64.75 | 2 | 43.6 | 0.3 | 35.6 | 14.2 |
| 1 0 5 | 1.4360 | 64.88 | 2 | 2.7 | 0.0 | 9.7 | 1.1 |
| 0 3 −4 | 1.4243 | 65.48 | 2 | 117.2 | 2.3 | 29.0 | 9.3 |
| 2 −4 1 | 1.4180 | 65.81 | 2 | 185.3 | 5.6 | 31.7 | 11.0 |
| 4 −2 0 | 1.4131 | 66.06 | 2 | 211.0 | 7.2 | 38.3 | 15.9 |
| 2 2 0 | 1.4111 | 66.17 | 2 | 54.6 | 0.5 | 27.5 | 8.2 |
| 2 −4 2 | 1.3994 | 66.79 | 2 | 132.3 | 2.8 | 59.9 | 38.3 |
| −2 3 3 | 1.3928 | 67.16 | 2 | 151.6 | 3.6 | 35.1 | 13.1 |
| −2 1 5 | 1.3872 | 67.46 | 2 | 126.4 | 2.5 | 21.1 | 4.7 |
| 2 1 3 | 1.3867 | 67.49 | 2 | 81.2 | 1.0 | 7.8 | 0.6 |
| 4 −2 1 | 1.3844 | 67.61 | 2 | 87.1 | 1.2 | 53.2 | 29.8 |
| 2 −2 5 | 1.3799 | 67.87 | 2 | 11.7 | 0.0 | 15.3 | 2.5 |
| 2 2 −3 | 1.3763 | 68.07 | 2 | 85.9 | 1.1 | 28.9 | 8.7 |
| 4 −1 0 | 1.3625 | 68.85 | 2 | 27.2 | 0.1 | 11.7 | 1.4 |
| 2 −1 5 | 1.3569 | 69.18 | 2 | 176.8 | 4.6 | 32.5 | 10.8 |
| 3 −4 1 | 1.3537 | 69.37 | 2 | 76.3 | 0.8 | 24.6 | 6.1 |
| 4 −3 0 | 1.3505 | 69.55 | 2 | 50.8 | 0.4 | 23.0 | 5.4 |

### Limits

Texture, absorption, anomalous scattering and diffuse scattering are left out. The neutron pattern is the nuclei's alone, with no magnetic lines. No separate long-range electric term is added to the phonons, so the splitting of longitudinal from transverse optical modes is missing at Γ and rough near it.

## Local structure and the atoms' vibrations of polymorph S71

The phonons here are calculated in the learned interatomic potential that was used for the structure search.

Total scattering and X-ray absorption fine structure see distances between atoms, blurred by vibration. Neighbours tend to move together, so the blur is less than their separate motions would give. For two atoms joined by the unit vector d, the mean square relative displacement is σ² = d·U₁·d + d·U₂·d − 2⟨(d·u₁)(d·u₂)⟩, where U is an atom's own mean square displacement and the last term is summed over all the phonons with their phases.

### Polymorph S71

The phonons are the learned potential's, from a supercell of 3280 atoms and a mesh of 12×12×8 wave vectors. Distances are those of its static structure, with no thermal expansion.

#### Near contacts

Each row is a set of contacts that symmetry makes equal, in the first shell of its two elements. Two elements are listed if their shortest distance is within 1.25 times the larger of their nearest-neighbour distances. A shell ends at the widest gap in their distances that begins within 1.35 times the shortest. σ² is in Å². The last column is the share of the two atoms' separate motion at 300 K that their moving together removes.

| Pair | Length (Å) | In the primitive cell | σ² at 20 K | σ² at 100 K | σ² at 200 K | σ² at 300 K | σ² at 450 K | σ² at 600 K | Correlation |
| --- | --- | --- | --- | --- | --- | --- | --- | --- | --- |
| Ru–O | 1.946 | 2 | 0.0022 | 0.0022 | 0.0023 | 0.0026 | 0.0033 | 0.0040 | 72% |
| Ru–O | 1.961 | 2 | 0.0024 | 0.0024 | 0.0026 | 0.0031 | 0.0039 | 0.0048 | 74% |
| Ru–O | 1.997 | 2 | 0.0024 | 0.0024 | 0.0027 | 0.0032 | 0.0041 | 0.0052 | 67% |
| Ru–O | 2.000 | 2 | 0.0026 | 0.0026 | 0.0029 | 0.0033 | 0.0043 | 0.0054 | 71% |
| Ru–O | 2.006 | 2 | 0.0024 | 0.0025 | 0.0027 | 0.0032 | 0.0041 | 0.0051 | 69% |
| Ru–O | 2.036 | 2 | 0.0025 | 0.0025 | 0.0027 | 0.0032 | 0.0041 | 0.0051 | 67% |
| Ta–O | 1.856 | 2 | 0.0017 | 0.0017 | 0.0018 | 0.0019 | 0.0023 | 0.0028 | 83% |
| Ta–O | 1.872 | 2 | 0.0018 | 0.0018 | 0.0018 | 0.0020 | 0.0024 | 0.0029 | 81% |
| Ta–O | 1.947 | 2 | 0.0021 | 0.0021 | 0.0023 | 0.0026 | 0.0033 | 0.0040 | 74% |
| Ta–O | 1.964 | 2 | 0.0020 | 0.0021 | 0.0023 | 0.0027 | 0.0033 | 0.0041 | 77% |
| Ta–O | 2.209 | 2 | 0.0033 | 0.0036 | 0.0046 | 0.0059 | 0.0082 | 0.0106 | 50% |
| Ta–O | 2.258 | 2 | 0.0035 | 0.0042 | 0.0058 | 0.0078 | 0.0110 | 0.0143 | 34% |
| Tl–O | 2.792 | 2 | 0.0041 | 0.0078 | 0.0135 | 0.0194 | 0.0285 | 0.0377 | 16% |
| Tl–O | 2.890 | 2 | 0.0056 | 0.0092 | 0.0153 | 0.0219 | 0.0322 | 0.0426 | 14% |
| Tl–O | 2.911 | 2 | 0.0060 | 0.0094 | 0.0155 | 0.0223 | 0.0327 | 0.0432 | 16% |
| Tl–O | 2.930 | 2 | 0.0059 | 0.0094 | 0.0156 | 0.0224 | 0.0329 | 0.0435 | 12% |
| Tl–O | 2.962 | 2 | 0.0057 | 0.0093 | 0.0154 | 0.0221 | 0.0324 | 0.0429 | 11% |
| Tl–O | 3.029 | 2 | 0.0048 | 0.0090 | 0.0155 | 0.0224 | 0.0329 | 0.0435 | 14% |
| Tl–O | 3.054 | 2 | 0.0049 | 0.0086 | 0.0146 | 0.0209 | 0.0306 | 0.0405 | 17% |
| Tl–O | 3.054 | 2 | 0.0050 | 0.0096 | 0.0168 | 0.0243 | 0.0358 | 0.0474 | 11% |
| Tl–O | 3.094 | 2 | 0.0060 | 0.0099 | 0.0166 | 0.0238 | 0.0350 | 0.0463 | 12% |
| Tl–O | 3.106 | 2 | 0.0060 | 0.0097 | 0.0162 | 0.0233 | 0.0342 | 0.0453 | 9% |
| Tl–O | 3.130 | 2 | 0.0051 | 0.0093 | 0.0160 | 0.0231 | 0.0340 | 0.0450 | 9% |

Where a shell is narrow, a measurement sees its thermal σ² and the static variance of its lengths added together. By kind, and split at any gap of over 0.2 Å, these are:

| Pair | Contacts in the primitive cell | Mean length (Å) | Static variance (Å²) | Thermal σ² at 20 K (Å²) | At 300 K | Range of lengths (Å) | Range of σ² at 300 K |
| --- | --- | --- | --- | --- | --- | --- | --- |
| Ru–O | 12 | 1.991 | 0.0009 | 0.0024 | 0.0031 | 1.946 to 2.036 | 0.0026 to 0.0033 |
| Ta–O from 1.86 Å | 8 | 1.910 | 0.0022 | 0.0019 | 0.0023 | 1.856 to 1.964 | 0.0019 to 0.0027 |
| Ta–O from 2.21 Å | 4 | 2.234 | 0.0006 | 0.0034 | 0.0069 | 2.209 to 2.258 | 0.0059 to 0.0078 |
| Tl–O | 22 | 2.996 | 0.0103 | 0.0054 | 0.0224 | 2.792 to 3.130 | 0.0194 to 0.0243 |

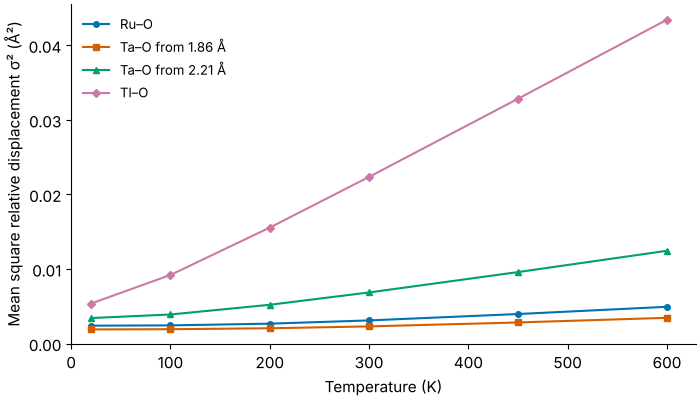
The mean σ² of each kind of near contact in S71. A stiff bond has a small value that rises slowly.

#### Pair distribution

Every pair within 13.5 Å adds a Gaussian of variance σ² at its distance. With ρᵢⱼ(r) the pairs of two elements per Å and per atom, each counted from both of its atoms, ρ the atoms per Å³ and w an element's weight, G(r) = Σ wᵢ·wⱼ·ρᵢⱼ(r)/(⟨w⟩²·r) − 4πr·ρ. Here ρ = 1/13.624. For X-rays w is taken as the atomic number, and for neutrons it is the natural element's scattering length in pymatgen's table. At 300 K, in 1/Å²:

| r (Å) | X-rays | neutrons |
| --- | --- | --- |
| 1.20 | −1.11 | −1.11 |
| 1.30 | −1.20 | −1.20 |
| 1.40 | −1.29 | −1.29 |
| 1.50 | −1.38 | −1.38 |
| 1.60 | −1.48 | −1.48 |
| 1.70 | −1.57 | −1.56 |
| 1.80 | −1.03 | −0.73 |
| 1.90 | 0.83 | 2.72 |
| 2.00 | 0.90 | 3.97 |
| 2.10 | −1.27 | −0.56 |
| 2.20 | −1.36 | −1.06 |
| 2.30 | −1.64 | −1.42 |
| 2.40 | −1.96 | −1.76 |
| 2.50 | −1.20 | −0.67 |
| 2.60 | −2.08 | −0.91 |
| 2.70 | −1.90 | −0.24 |
| 2.80 | −0.62 | 2.11 |
| 2.90 | 1.18 | 3.96 |
| 3.00 | −0.93 | 2.56 |
| 3.10 | −1.49 | 0.45 |
| 3.20 | −1.65 | −0.85 |
| 3.30 | −0.38 | −1.10 |
| 3.40 | −0.71 | −1.39 |
| 3.50 | 3.75 | −0.21 |
| 3.60 | 7.42 | 0.36 |
| 3.70 | 5.88 | −0.04 |
| 3.80 | 3.40 | 0.04 |
| 3.90 | 1.12 | −0.05 |
| 4.00 | −0.59 | −0.38 |
| 4.10 | −1.87 | −0.69 |
| 4.20 | −2.18 | −0.73 |
| 4.30 | −2.63 | −1.67 |
| 4.40 | −2.20 | −2.05 |
| 4.50 | −0.26 | −0.97 |
| 4.60 | 1.60 | 0.15 |
| 4.70 | 1.86 | 1.01 |
| 4.80 | 0.79 | 1.93 |
| 4.90 | −0.42 | 1.87 |
| 5.00 | −0.94 | 1.05 |
| 5.10 | −1.14 | 0.30 |
| 5.20 | −1.75 | −0.16 |
| 5.30 | −2.33 | −0.51 |
| 5.40 | −2.64 | −0.66 |
| 5.50 | −1.34 | 0.18 |
| 5.60 | 2.04 | 1.45 |
| 5.70 | 3.77 | 1.85 |
| 5.80 | 2.23 | 1.27 |
| 5.90 | 0.52 | 0.24 |
| 6.00 | −1.36 | −1.14 |
| 6.10 | −2.34 | −1.78 |
| 6.20 | −1.87 | −1.86 |
| 6.30 | 0.05 | −1.08 |
| 6.40 | 1.58 | −0.13 |
| 6.50 | 0.67 | −0.42 |
| 6.60 | 0.10 | −0.91 |
| 6.70 | 0.79 | −0.99 |
| 6.80 | 1.02 | −0.97 |
| 6.90 | 0.88 | −0.58 |
| 7.00 | 0.03 | −0.11 |
| 7.10 | −0.35 | 0.08 |
| 7.20 | −0.20 | 0.47 |
| 7.30 | 0.77 | 1.90 |
| 7.40 | 1.94 | 3.03 |
| 7.50 | 2.00 | 2.94 |
| 7.60 | 0.24 | 1.99 |
| 7.70 | −1.51 | 0.57 |
| 7.80 | −1.79 | −0.52 |
| 7.90 | −0.56 | −0.50 |
| 8.00 | −0.59 | −0.65 |

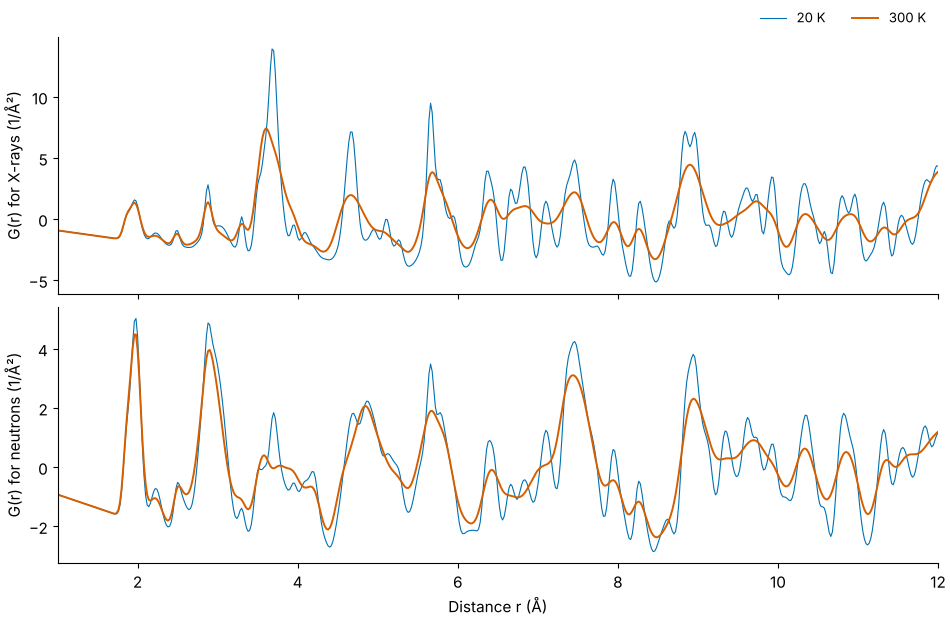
The reduced pair distribution function of S71 at 20 and 300 K, weighted for X-rays and for neutrons. The peaks' widths come from harmonic vibration alone, with no instrument's blur.

#### Kinetic energies and isotopes

An atom's kinetic energy K is half of its share of every mode's energy, and its mean force constant is its mass times its mean square angular frequency. K exceeds the classical 3kT/2 by an amount that, when hot, goes as the force constant over the mass, so among one element's sites the stiffest draws the heavy isotopes most. Modes too soft to count elsewhere are given their classical energy here. For a nominal isotope one unit heavier than the element's mean mass m, whether or not it has one, ln β = (K/kT − 3/2)/(m + 1), to first order in the mass. For the first site below at 300 K that is (54.771/25.852 − 1.5)/(16.00 + 1) = 36.39×10⁻³. Between two phases at equilibrium the difference of their 1000 ln β is the vibrational part of the fractionation, per thousand. In the heaviest elements the nucleus's size matters more.

| Element | Atoms | Nearest neighbour (Å) | K at 20 K (meV) | K at 300 K | K at 600 K | Force constant (N/m) | 1000 ln β at 300 K | At 600 K |
| --- | --- | --- | --- | --- | --- | --- | --- | --- |
| O | 2 | 1.964 | 43.077 | 54.771 | 86.238 | 227 | 36.39 | 9.88 |
| O | 2 | 1.946 | 42.975 | 54.637 | 86.125 | 224 | 36.09 | 9.75 |
| O | 2 | 1.872 | 39.960 | 53.631 | 85.723 | 215 | 33.80 | 9.29 |
| O | 2 | 1.947 | 40.935 | 53.477 | 85.490 | 207 | 33.45 | 9.03 |
| O | 2 | 1.856 | 40.751 | 54.309 | 86.138 | 227 | 35.34 | 9.76 |
| Ru | 2 | 1.946 | 25.148 | 45.359 | 81.018 | 565 | 2.49 | 0.66 |
| Ta | 2 | 1.856 | 16.142 | 42.151 | 79.338 | 522 | 0.72 | 0.19 |
| Tl | 2 | 2.792 | 5.131 | 39.005 | 77.670 | 37 | 0.04 | 0.01 |

### Limits

The motion is harmonic, so the peaks are symmetric. These values have no error bar of their own. The potential has no spins, so magnetic order, its heat capacity and its coupling to the lattice are left out. No separate long-range electric term is added to the phonons, so the splitting of longitudinal from transverse optical modes is missing at Γ and rough near it. A shell ends at the widest gap in its distances that begins within 1.35 times the shortest. For loose contacts a small change of structure can move that end far, so their counts and means can't be compared between polymorphs. The Tl–O contacts stop at 3.130 Å, and the next is at 4.180 Å.

## Carrier masses of TaTlRuO5 (S71)

The bands are VASP's, in r²SCAN, with a Hubbard U where the polymorph has one.

The values are those of state S57, which stands for the polymorph.

### The bands

The cell, in Å, is the one relaxed in r²SCAN+rVV10, with 16 atoms. Tensors below are in its Cartesian frame, directions in square brackets are the nearest short multiples of its vectors, within 8°, and k-points are fractions of its reciprocal vectors.

```
    5.6510     0.0007    -0.0248
   -2.7153     4.9737    -0.0055
   -0.2350    -1.8144     7.7631
```

The density was found in r²SCAN+U without spin–orbit coupling, in VASP, with plane waves to 500 eV on a 5×5×4 mesh. rVV10, which serves the forces, is left out. U − J is 2.3 eV on Ru d, as fixed by matching half of HSE06's gap in this compound. The moments were started opposed, as in the lowest of the calculated orders that fit this cell, and the cell ended with 0.0 μB. That state is kept at every temperature.

VASP printed these iterations, with the energy, its change and the residuals:

```
       N       E                     dE             d eps       ncg     rms          rms(c)
DAV:   1     0.301314606351E+04    0.30131E+04   -0.73345E+04 20625   0.192E+03
DAV:   2     0.256221431208E+03   -0.27569E+04   -0.25833E+04 23306   0.917E+02
DAV:   3    -0.367518708807E+03   -0.62374E+03   -0.58711E+03 29453   0.470E+02
DAV:   4    -0.430124839965E+03   -0.62606E+02   -0.60888E+02 34448   0.169E+02
DAV:   5    -0.433350329740E+03   -0.32255E+01   -0.31182E+01 33936   0.390E+01
DAV:   6    -0.433649574338E+03   -0.29924E+00   -0.28977E+00 33448   0.920E+00    0.533E+01
DAV:   7    -0.347784837100E+03    0.85865E+02   -0.41107E+01 30656   0.497E+01    0.435E+01
DAV:   8    -0.343372553746E+03    0.44123E+01   -0.41008E+01 33443   0.379E+01    0.349E+01
DAV:   9    -0.348490019459E+03   -0.51175E+01   -0.22994E+01 30695   0.498E+01    0.200E+01
DAV:  10    -0.343911366714E+03    0.45787E+01   -0.10152E+01 33392   0.246E+01    0.367E+00
DAV:  11    -0.344251626722E+03   -0.34026E+00   -0.39538E+00 33056   0.132E+01    0.540E+00
DAV:  12    -0.343992693466E+03    0.25893E+00   -0.62231E-01 31248   0.641E+00    0.346E+00
DAV:  13    -0.344073732301E+03   -0.81039E-01   -0.60412E-02 30928   0.249E+00    0.338E+00
DAV:  14    -0.343993334132E+03    0.80398E-01   -0.74156E-02 33760   0.263E+00    0.173E+00
DAV:  15    -0.343978153158E+03    0.15181E-01   -0.15621E-01 33013   0.236E+00    0.529E-01
DAV:  16    -0.343979282596E+03   -0.11294E-02   -0.15790E-02 33216   0.803E-01    0.453E-01
DAV:  17    -0.343981783767E+03   -0.25012E-02   -0.49956E-03 29972   0.344E-01    0.467E-01
DAV:  18    -0.343976467852E+03    0.53159E-02   -0.18846E-02 28035   0.387E-01    0.507E-01
DAV:  19    -0.343966340237E+03    0.10128E-01   -0.14066E-01 29044   0.916E-01    0.589E-01
DAV:  20    -0.343964100009E+03    0.22402E-02   -0.45167E-02 34728   0.526E-01    0.402E-01
DAV:  21    -0.343962159824E+03    0.19402E-02   -0.45298E-02 30867   0.489E-01    0.368E-01
DAV:  22    -0.343962327554E+03   -0.16773E-03   -0.23362E-02 34744   0.420E-01    0.305E-01
DAV:  23    -0.343963297412E+03   -0.96986E-03   -0.50903E-03 26235   0.335E-01    0.129E-01
DAV:  24    -0.343963491133E+03   -0.19372E-03   -0.12537E-03 32584   0.158E-01    0.846E-02
DAV:  25    -0.343963654665E+03   -0.16353E-03   -0.78248E-04 16427   0.981E-02    0.799E-02
DAV:  26    -0.343963728260E+03   -0.73595E-04   -0.52599E-04 22968   0.105E-01    0.486E-02
DAV:  27    -0.343963750009E+03   -0.21749E-04   -0.24027E-03 22312   0.131E-01    0.417E-02
DAV:  28    -0.343963860883E+03   -0.11087E-03   -0.67310E-04 24520   0.926E-02    0.308E-02
DAV:  29    -0.343963919224E+03   -0.58341E-04   -0.10518E-03 17352   0.809E-02    0.260E-02
DAV:  30    -0.343963933331E+03   -0.14108E-04   -0.86795E-04 21240   0.875E-02    0.353E-02
DAV:  31    -0.343963952269E+03   -0.18938E-04   -0.19539E-04 13048   0.533E-02    0.257E-02
DAV:  32    -0.343963965461E+03   -0.13192E-04   -0.76298E-05 12336   0.470E-02    0.907E-03
DAV:  33    -0.343963969332E+03   -0.38716E-05   -0.23133E-05 11016   0.373E-02    0.474E-03
DAV:  34    -0.343963970208E+03   -0.87540E-06   -0.15336E-05 11016   0.324E-02
   1 F= -.34396397E+03 E0= -.34396397E+03  d E =-.252854E-12  mag=     0.0000
```

Transport needs the bands' slopes within a few kT of each edge, which a uniform mesh smooths over where a valley is narrow. So the levels were found on an 8×8×6 mesh. No band bends sharply enough near an edge to need a finer spacing there. The mesh has 196 distinct k-points. 8 valence and 6 conduction levels come within 1.2 eV of the edges, and BoltzTraP2 fitted each by a Fourier series that reaches 86 Å in real space. The density, the levels and the fit took 2172 s on 16 CPUs (AMD EPYC).

These are the levels in eV that VASP returned at the 160 k-points that come nearest to either edge, with the nearest first. V1 is the highest valence level and C1 the lowest conduction level.

| k | V3 | V2 | V1 | C1 | C2 | C3 |
| --- | --- | --- | --- | --- | --- | --- |
| (0, 0, 0.5) | 3.5267 | 4.3409 | 4.3409 | 5.3857 | 5.3857 | 5.7595 |
| (0.125, 0, 0.333) | 3.5753 | 4.4060 | 4.4060 | 5.3898 | 5.3898 | 5.7676 |
| (0.125, 0, 0.5) | 3.5648 | 4.4044 | 4.4044 | 5.3905 | 5.3905 | 5.7634 |
| (0, 0, 0.333) | 3.5435 | 4.3260 | 4.3260 | 5.3943 | 5.3943 | 5.7682 |
| (0.25, −0.125, 0.333) | 3.6207 | 4.4032 | 4.4032 | 5.3962 | 5.3962 | 5.7548 |
| (0.125, −0.125, 0.333) | 3.5521 | 4.3428 | 4.3428 | 5.3973 | 5.3973 | 5.7591 |
| (0.25, −0.125, 0.167) | 3.6643 | 4.3882 | 4.3882 | 5.3977 | 5.3977 | 5.7666 |
| (0.375, 0.125, 0.5) | 3.9452 | 4.5740 | 4.5740 | 5.4406 | 5.4406 | 5.8022 |
| (0.125, −0.125, 0.5) | 3.5265 | 4.3416 | 4.3416 | 5.3994 | 5.3994 | 5.7525 |
| (0.25, 0, 0.333) | 3.6625 | 4.5137 | 4.5137 | 5.4017 | 5.4017 | 5.7785 |
| (0.125, 0, 0.167) | 3.6218 | 4.3742 | 4.3742 | 5.4023 | 5.4023 | 5.7811 |
| (0.25, 0.125, 0.5) | 3.8561 | 4.5699 | 4.5699 | 5.4301 | 5.4301 | 5.8023 |
| (0.125, 0, −0.333) | 3.5968 | 4.3731 | 4.3731 | 5.4033 | 5.4033 | 5.7734 |
| (0.5, 0, 0.5) | 3.8420 | 4.5698 | 4.5698 | 5.4471 | 5.4471 | 5.7992 |
| (0.25, −0.125, 0.5) | 3.5998 | 4.3904 | 4.3904 | 5.4043 | 5.4043 | 5.7522 |
| (0.25, 0, 0.167) | 3.7068 | 4.4822 | 4.4822 | 5.4057 | 5.4057 | 5.7881 |
| (0.25, 0.125, 0.333) | 3.7980 | 4.5669 | 4.5669 | 5.4237 | 5.4237 | 5.8065 |
| (0.25, −0.125, 0) | 3.6798 | 4.3635 | 4.3635 | 5.4068 | 5.4068 | 5.7766 |
| (0.125, −0.125, 0.167) | 3.5892 | 4.3264 | 4.3264 | 5.4081 | 5.4081 | 5.7746 |
| (0.375, 0, 0.5) | 3.7987 | 4.5637 | 4.5637 | 5.4375 | 5.4375 | 5.7896 |
| (0.375, 0.125, −0.333) | 3.8973 | 4.5635 | 4.5635 | 5.4482 | 5.4482 | 5.8103 |
| (0.25, 0, 0.5) | 3.6705 | 4.5112 | 4.5112 | 5.4097 | 5.4097 | 5.7744 |
| (0, 0.125, 0.5) | 3.5293 | 4.3583 | 4.3583 | 5.4103 | 5.4103 | 5.7676 |
| (0, 0, 0.167) | 3.5819 | 4.2932 | 4.2932 | 5.4113 | 5.4113 | 5.7849 |
| (0.375, 0.125, 0.333) | 3.9162 | 4.5615 | 4.5615 | 5.4418 | 5.4418 | 5.8079 |
| (0.125, −0.125, −0.333) | 3.5364 | 4.3261 | 4.3261 | 5.4125 | 5.4125 | 5.7618 |
| (0.25, −0.125, −0.333) | 3.6168 | 4.3647 | 4.3647 | 5.4137 | 5.4137 | 5.7620 |
| (0.25, −0.125, −0.167) | 3.6526 | 4.3532 | 4.3532 | 5.4145 | 5.4145 | 5.7744 |
| (0.375, 0, 0.333) | 3.7658 | 4.5584 | 4.5584 | 5.4315 | 5.4315 | 5.7985 |
| (0.125, 0, 0) | 3.6514 | 4.3410 | 4.3410 | 5.4150 | 5.4150 | 5.7906 |
| (0.125, 0, −0.167) | 3.6365 | 4.3419 | 4.3419 | 5.4153 | 5.4153 | 5.7870 |
| (0.5, 0, 0.333) | 3.8144 | 4.5569 | 4.5569 | 5.4471 | 5.4471 | 5.8089 |
| (0.25, 0, 0) | 3.7400 | 4.4482 | 4.4482 | 5.4168 | 5.4168 | 5.7946 |
| (0, 0.125, −0.333) | 3.5576 | 4.3377 | 4.3377 | 5.4176 | 5.4176 | 5.7773 |
| (0.375, −0.125, 0.333) | 3.7073 | 4.4576 | 4.4576 | 5.4189 | 5.4189 | 5.7742 |
| (0.125, 0.125, 0.5) | 3.6443 | 4.4687 | 4.4687 | 5.4190 | 5.4190 | 5.7892 |
| (0.125, 0.125, 0.333) | 3.6204 | 4.4736 | 4.4736 | 5.4192 | 5.4192 | 5.7891 |
| (0, 0, 0) | 3.6032 | 4.2749 | 4.2749 | 5.4194 | 5.4194 | 5.7931 |
| (0, 0.125, 0.333) | 3.5351 | 4.3588 | 4.3588 | 5.4201 | 5.4201 | 5.7713 |
| (0.25, 0, −0.333) | 3.7065 | 4.4786 | 4.4786 | 5.4204 | 5.4204 | 5.7808 |
| (0.125, −0.125, 0) | 3.5977 | 4.3101 | 4.3101 | 5.4210 | 5.4210 | 5.7837 |
| (0.25, −0.25, 0.167) | 3.5804 | 4.3511 | 4.3511 | 5.4213 | 5.4213 | 5.7486 |
| (0.25, −0.25, 0.333) | 3.5540 | 4.3455 | 4.3455 | 5.4213 | 5.4213 | 5.7367 |
| (0.375, −0.125, 0.167) | 3.7428 | 4.4412 | 4.4412 | 5.4219 | 5.4219 | 5.7827 |
| (0.375, −0.125, 0.5) | 3.6993 | 4.4485 | 4.4485 | 5.4227 | 5.4227 | 5.7701 |
| (0.125, −0.125, −0.167) | 3.5702 | 4.3111 | 4.3111 | 5.4231 | 5.4231 | 5.7774 |
| (0.25, 0, −0.167) | 3.7324 | 4.4473 | 4.4473 | 5.4234 | 5.4234 | 5.7912 |
| (0, 0.5, 0) | 3.5765 | 4.5471 | 4.5471 | 5.5717 | 5.5717 | 5.7767 |
| (0.375, −0.125, 0) | 3.7569 | 4.4183 | 4.4183 | 5.4269 | 5.4269 | 5.7890 |
| (0.25, 0.125, −0.333) | 3.8411 | 4.5457 | 4.5457 | 5.4456 | 5.4456 | 5.8047 |
| (0.125, 0.375, 0) | 3.6546 | 4.5445 | 4.5445 | 5.5405 | 5.5405 | 5.7891 |
| (0.375, −0.125, −0.333) | 3.7018 | 4.4246 | 4.4246 | 5.4292 | 5.4292 | 5.7751 |
| (0.375, −0.125, −0.167) | 3.7264 | 4.4111 | 4.4111 | 5.4302 | 5.4302 | 5.7855 |
| (0.25, −0.25, 0) | 3.5932 | 4.3317 | 4.3317 | 5.4308 | 5.4308 | 5.7579 |
| (0.25, −0.25, 0.5) | 3.5493 | 4.3163 | 4.3163 | 5.4311 | 5.4311 | 5.7342 |
| (0.375, −0.25, 0.167) | 3.6574 | 4.3437 | 4.3437 | 5.4313 | 5.4313 | 5.7481 |
| (0.375, −0.25, 0.333) | 3.6361 | 4.3405 | 4.3405 | 5.4315 | 5.4315 | 5.7397 |
| (0.25, 0.25, 0.167) | 3.8306 | 4.5416 | 4.5416 | 5.4581 | 5.4581 | 5.8159 |
| (0.25, 0.125, 0.167) | 3.7419 | 4.5414 | 4.5414 | 5.4337 | 5.4337 | 5.8127 |
| (0.375, −0.25, 0) | 3.6662 | 4.3255 | 4.3255 | 5.4325 | 5.4325 | 5.7573 |
| (0.25, 0.25, 0) | 3.7234 | 4.5406 | 4.5406 | 5.4856 | 5.4856 | 5.8144 |
| (0.375, 0, −0.333) | 3.7985 | 4.5402 | 4.5402 | 5.4418 | 5.4418 | 5.7950 |
| (0.375, −0.25, 0.5) | 3.6400 | 4.3144 | 4.3144 | 5.4331 | 5.4331 | 5.7393 |
| (0.375, 0.125, −0.167) | 3.8164 | 4.5398 | 4.5398 | 5.4596 | 5.4596 | 5.8217 |
| (0.375, 0, 0.167) | 3.7881 | 4.5284 | 4.5284 | 5.4336 | 5.4336 | 5.8099 |
| (0.375, 0.125, 0.167) | 3.8404 | 4.5395 | 4.5395 | 5.4514 | 5.4514 | 5.8200 |
| (0.125, 0.125, −0.333) | 3.6701 | 4.4383 | 4.4383 | 5.4337 | 5.4337 | 5.7960 |
| (0, 0.125, −0.167) | 3.5903 | 4.3172 | 4.3172 | 5.4346 | 5.4346 | 5.7904 |
| (0.375, −0.25, −0.167) | 3.6577 | 4.2995 | 4.2995 | 5.4348 | 5.4348 | 5.7569 |
| (0.5, 0.125, 0.5) | 3.8414 | 4.5100 | 4.5100 | 5.4349 | 5.4349 | 5.7937 |
| (0.5, 0.25, 0.333) | 3.7726 | 4.3577 | 4.3577 | 5.4350 | 5.4350 | 5.7650 |
| (0.125, 0.125, 0.167) | 3.6422 | 4.4494 | 4.4494 | 5.4351 | 5.4351 | 5.7959 |
| (0.375, −0.25, −0.333) | 3.6565 | 4.2909 | 4.2909 | 5.4352 | 5.4352 | 5.7475 |
| (0.5, 0.25, 0.5) | 3.7637 | 4.3730 | 4.3730 | 5.4353 | 5.4353 | 5.7615 |
| (0.375, 0.25, 0.333) | 3.9205 | 4.4732 | 4.4732 | 5.4373 | 5.4373 | 5.7907 |
| (0, 0.125, 0.167) | 3.5695 | 4.3382 | 4.3382 | 5.4375 | 5.4375 | 5.7844 |
| (0.5, 0.125, −0.333) | 3.8060 | 4.5118 | 4.5118 | 5.4378 | 5.4378 | 5.8038 |
| (0.25, 0.25, 0.333) | 3.9540 | 4.5353 | 4.5353 | 5.4413 | 5.4413 | 5.8133 |
| (0.25, 0.25, −0.167) | 3.7740 | 4.5344 | 4.5344 | 5.4951 | 5.4951 | 5.8105 |
| (0.375, 0, 0) | 3.8114 | 4.5030 | 4.5030 | 5.4398 | 5.4398 | 5.8150 |
| (0.25, −0.25, −0.167) | 3.5885 | 4.3032 | 4.3032 | 5.4403 | 5.4403 | 5.7554 |
| (0.25, −0.25, −0.333) | 3.5745 | 4.2926 | 4.2926 | 5.4406 | 5.4406 | 5.7435 |
| (0.375, 0.25, 0.5) | 3.9276 | 4.4769 | 4.4769 | 5.4413 | 5.4413 | 5.7875 |
| (0.25, 0.25, −0.333) | 3.9089 | 4.5311 | 4.5311 | 5.4778 | 5.4778 | 5.8079 |
| (0.25, 0.25, 0.5) | 3.9827 | 4.5310 | 4.5310 | 5.4514 | 5.4514 | 5.8093 |
| (0.375, 0, −0.167) | 3.7971 | 4.5098 | 4.5098 | 5.4422 | 5.4422 | 5.8087 |
| (0.125, −0.25, 0.333) | 3.5124 | 4.3565 | 4.3565 | 5.4425 | 5.4425 | 5.7548 |
| (0.5, 0.125, 0.333) | 3.8320 | 4.4912 | 4.4912 | 5.4432 | 5.4432 | 5.7952 |
| (0.5, 0, 0.167) | 3.8228 | 4.5297 | 4.5297 | 5.4518 | 5.4518 | 5.8245 |
| (0, 0.125, 0) | 3.5959 | 4.3170 | 4.3170 | 5.4444 | 5.4444 | 5.7936 |
| (0.375, 0.125, 0) | 3.7984 | 4.5280 | 4.5280 | 5.4617 | 5.4617 | 5.8258 |
| (0.125, 0.5, 0) | 3.5314 | 4.5273 | 4.5273 | 5.5562 | 5.5562 | 5.7523 |
| (0.125, −0.25, 0.5) | 3.5222 | 4.3332 | 4.3332 | 5.4465 | 5.4465 | 5.7483 |
| (0.5, 0.25, 0.167) | 3.7270 | 4.3642 | 4.3642 | 5.4476 | 5.4476 | 5.7726 |
| (0.125, 0.125, −0.167) | 3.6812 | 4.4134 | 4.4134 | 5.4489 | 5.4489 | 5.8022 |
| (0.125, 0.375, 0.167) | 3.7572 | 4.5232 | 4.5232 | 5.5143 | 5.5143 | 5.7924 |
| (0.125, 0.125, 0) | 3.6732 | 4.4196 | 4.4196 | 5.4501 | 5.4501 | 5.8021 |
| (0.25, 0.125, 0) | 3.7447 | 4.5173 | 4.5173 | 5.4503 | 5.4503 | 5.8151 |
| (0.5, 0.25, −0.333) | 3.7274 | 4.3904 | 4.3904 | 5.4505 | 5.4505 | 5.7640 |
| (0.5, 0.125, −0.167) | 3.7954 | 4.4935 | 4.4935 | 5.4508 | 5.4508 | 5.8132 |
| (0.375, −0.375, 0.167) | 3.5817 | 4.3031 | 4.3031 | 5.4519 | 5.4519 | 5.7137 |
| (0.375, 0.375, 0.333) | 3.7724 | 4.3647 | 4.3647 | 5.4527 | 5.4527 | 5.7367 |
| (0.5, 0.125, 0.167) | 3.7968 | 4.4742 | 4.4742 | 5.4527 | 5.4527 | 5.8079 |
| (0.125, −0.25, 0.167) | 3.5293 | 4.3690 | 4.3690 | 5.4529 | 5.4529 | 5.7655 |
| (0.25, 0.125, −0.167) | 3.7790 | 4.5187 | 4.5187 | 5.4556 | 5.4556 | 5.8113 |
| (0.375, −0.375, 0) | 3.5990 | 4.2845 | 4.2845 | 5.4549 | 5.4549 | 5.7228 |
| (0.125, 0.375, −0.167) | 3.6798 | 4.5178 | 4.5178 | 5.5468 | 5.5468 | 5.7896 |
| (0.125, 0.5, 0.167) | 3.5944 | 4.5176 | 4.5176 | 5.5343 | 5.5343 | 5.7554 |
| (0.375, 0.25, 0.167) | 3.8225 | 4.4777 | 4.4777 | 5.4560 | 5.4560 | 5.7973 |
| (0.5, 0, 0) | 3.8442 | 4.5149 | 4.5149 | 5.4562 | 5.4562 | 5.8307 |
| (0.375, −0.375, 0.333) | 3.5719 | 4.2963 | 4.2963 | 5.4567 | 5.4567 | 5.7041 |
| (0.125, 0.25, 0.333) | 3.8083 | 4.4822 | 4.4822 | 5.4570 | 5.4570 | 5.8092 |
| (0.5, 0.375, 0.333) | 3.6827 | 4.2536 | 4.2536 | 5.4571 | 5.4571 | 5.7147 |
| (0.5, 0.125, 0) | 3.7998 | 4.4746 | 4.4746 | 5.4576 | 5.4576 | 5.8157 |
| (0.5, 0.375, 0.167) | 3.6603 | 4.2652 | 4.2652 | 5.4589 | 5.4589 | 5.7241 |
| (0.125, 0.25, 0.5) | 3.8306 | 4.4730 | 4.4730 | 5.4601 | 5.4601 | 5.8108 |
| (0.25, −0.375, 0.333) | 3.5180 | 4.3716 | 4.3716 | 5.4601 | 5.4601 | 5.7160 |
| (0.25, −0.375, 0.167) | 3.5175 | 4.3915 | 4.3915 | 5.4602 | 5.4602 | 5.7250 |
| (0.125, −0.25, −0.333) | 3.5554 | 4.3233 | 4.3233 | 5.4604 | 5.4604 | 5.7526 |
| (0, 0.5, 0.167) | 3.6520 | 4.5119 | 4.5119 | 5.5625 | 5.5625 | 5.7788 |
| (0.5, 0.25, 0) | 3.7079 | 4.3806 | 4.3806 | 5.4613 | 5.4613 | 5.7753 |
| (0.25, 0.375, 0) | 3.6290 | 4.5113 | 4.5113 | 5.5139 | 5.5139 | 5.7675 |
| (0.375, −0.375, −0.167) | 3.6252 | 4.2514 | 4.2514 | 5.4631 | 5.4631 | 5.7219 |
| (0.375, 0.375, 0.167) | 3.7048 | 4.3839 | 4.3839 | 5.4633 | 5.4633 | 5.7433 |
| (0.5, 0.25, −0.167) | 3.7131 | 4.3920 | 4.3920 | 5.4638 | 5.4638 | 5.7702 |
| (0, 0.25, 0.5) | 3.6206 | 4.3739 | 4.3739 | 5.4640 | 5.4640 | 5.7815 |
| (0.375, −0.375, 0.5) | 3.5933 | 4.2666 | 4.2666 | 5.4649 | 5.4649 | 5.7035 |
| (0.375, 0.25, −0.333) | 3.8534 | 4.4823 | 4.4823 | 5.4652 | 5.4652 | 5.7905 |
| (0.375, 0.5, 0.167) | 3.6006 | 4.3187 | 4.3187 | 5.4660 | 5.4660 | 5.7040 |
| (0.5, 0.375, 0.5) | 3.6591 | 4.2677 | 4.2677 | 5.4664 | 5.4664 | 5.7082 |
| (0.125, −0.25, 0) | 3.5456 | 4.3614 | 4.3614 | 5.4672 | 5.4672 | 5.7695 |
| (0.25, 0.375, 0.167) | 3.7508 | 4.5057 | 4.5057 | 5.4817 | 5.4817 | 5.7714 |
| (0.25, 0.375, 0.333) | 3.8709 | 4.4691 | 4.4691 | 5.4679 | 5.4679 | 5.7706 |
| (0.375, −0.375, −0.333) | 3.6331 | 4.2393 | 4.2393 | 5.4684 | 5.4684 | 5.7122 |
| (0, 0.375, 0) | 3.6040 | 4.5042 | 4.5042 | 5.5480 | 5.5480 | 5.7826 |
| (0.5, 0.375, 0) | 3.6342 | 4.2860 | 4.2860 | 5.4695 | 5.4695 | 5.7265 |
| (0.375, 0.5, 0.333) | 3.6157 | 4.3082 | 4.3082 | 5.4696 | 5.4696 | 5.6929 |
| (0.375, 0.375, 0.5) | 3.7769 | 4.3544 | 4.3544 | 5.4700 | 5.4700 | 5.7307 |
| (0.125, −0.25, −0.167) | 3.5590 | 4.3395 | 4.3395 | 5.4709 | 5.4709 | 5.7634 |
| (0, 0.25, −0.333) | 3.5820 | 4.3842 | 4.3842 | 5.4712 | 5.4712 | 5.7881 |
| (0.5, 0.5, 0) | 3.6071 | 4.2475 | 4.2475 | 5.4726 | 5.4726 | 5.7033 |
| (0, 0.25, 0.333) | 3.6411 | 4.3805 | 4.3805 | 5.4732 | 5.4732 | 5.7794 |
| (0.25, −0.375, 0) | 3.5477 | 4.3714 | 4.3714 | 5.4734 | 5.4734 | 5.7314 |
| (0.25, −0.375, 0.5) | 3.5733 | 4.3233 | 4.3233 | 5.4742 | 5.4742 | 5.7138 |
| (0.125, 0.25, 0.167) | 3.7254 | 4.4948 | 4.4948 | 5.4756 | 5.4756 | 5.8088 |
| (0.5, 0.5, 0.167) | 3.6203 | 4.2425 | 4.2425 | 5.4765 | 5.4765 | 5.6970 |
| (0.125, 0.25, 0) | 3.6853 | 4.4956 | 4.4956 | 5.4977 | 5.4977 | 5.8095 |
| (0.5, 0.375, −0.333) | 3.6402 | 4.2854 | 4.2854 | 5.4788 | 5.4788 | 5.7098 |
| (0.375, 0.25, 0) | 3.7224 | 4.4818 | 4.4818 | 5.4794 | 5.4794 | 5.7998 |
| (0.5, 0.375, −0.167) | 3.6360 | 4.2928 | 4.2928 | 5.4799 | 5.4799 | 5.7186 |
| (0.375, 0.5, 0) | 3.5979 | 4.3114 | 4.3114 | 5.4800 | 5.4800 | 5.7105 |
| (0.125, 0.25, −0.333) | 3.7694 | 4.4751 | 4.4751 | 5.4805 | 5.4805 | 5.8118 |
| (0.5, 0.5, 0.333) | 3.6223 | 4.2387 | 4.2387 | 5.4837 | 5.4837 | 5.6848 |
| (0, 0.375, −0.167) | 3.5562 | 4.4889 | 4.4889 | 5.5397 | 5.5397 | 5.7855 |
| (0.25, 0.5, 0.333) | 3.6425 | 4.4176 | 4.4176 | 5.4844 | 5.4844 | 5.7184 |
| (0.375, 0.25, −0.167) | 3.7510 | 4.4830 | 4.4830 | 5.4847 | 5.4847 | 5.7963 |
| (0.25, 0.375, 0.5) | 3.9162 | 4.4334 | 4.4334 | 5.4852 | 5.4852 | 5.7658 |
| (0.25, −0.375, −0.167) | 3.6025 | 4.3241 | 4.3241 | 5.4868 | 5.4868 | 5.7295 |
| (0.5, 0.5, 0.5) | 3.6114 | 4.2404 | 4.2404 | 5.4871 | 5.4871 | 5.6793 |
| (0.25, −0.375, −0.333) | 3.6321 | 4.2938 | 4.2938 | 5.4876 | 5.4876 | 5.7206 |

BoltzTraP2 returned 4.5875 eV for the valence band's top and 5.3856 eV for the conduction band's bottom. Their difference is a gap of 0.798 eV, against 0.086 eV in the run that relaxed the cell, which had rVV10 and other settings, and no Hubbard term. The gap is left as it is, with no hybrid's correction.

A series can swing between its points, so 40 further k-points beside the edges were calculated and kept out of the fit:

| k | V1 calculated | V1 fitted | C1 calculated | C1 fitted |
| --- | --- | --- | --- | --- |
| (0.012, −0.004, 0.341) | 4.3292 | 4.3292 | 5.3929 | 5.3929 |
| (−0.013, 0.02, 0.315) | 4.3232 | 4.3232 | 5.3975 | 5.3975 |
| (−0.036, 0.012, 0.381) | 4.3334 | 4.3337 | 5.3921 | 5.3921 |
| (−0.095, 0.051, 0.295) | 4.3282 | 4.3283 | 5.4040 | 5.4039 |
| (0.012, −0.004, −0.493) | 4.3412 | 4.3413 | 5.3857 | 5.3858 |
| (−0.013, 0.02, 0.481) | 4.3405 | 4.3407 | 5.3863 | 5.3864 |
| (−0.036, 0.012, −0.453) | 4.3447 | 4.3450 | 5.3857 | 5.3858 |
| (−0.095, 0.051, 0.462) | 4.3532 | 4.3536 | 5.3898 | 5.3897 |
| (0.137, −0.004, 0.341) | 4.4161 | 4.4159 | 5.3892 | 5.3893 |
| (0.112, 0.02, 0.315) | 4.4039 | 4.4039 | 5.3935 | 5.3936 |
| (0.089, 0.012, 0.381) | 4.3846 | 4.3848 | 5.3892 | 5.3892 |
| (0.03, 0.051, 0.295) | 4.3475 | 4.3475 | 5.4027 | 5.4026 |
| (0.137, −0.004, −0.493) | 4.4120 | 4.4120 | 5.3916 | 5.3917 |
| (0.112, 0.02, 0.481) | 4.4068 | 4.4068 | 5.3911 | 5.3912 |
| (0.089, 0.012, −0.453) | 4.3754 | 4.3757 | 5.3916 | 5.3915 |
| (0.03, 0.051, 0.462) | 4.3590 | 4.3592 | 5.3919 | 5.3919 |
| (0.262, 0.121, 0.341) | 4.5717 | 4.5717 | 5.4248 | 5.4247 |
| (0.237, 0.145, 0.315) | 4.5603 | 4.5603 | 5.4259 | 5.4261 |
| (0.214, 0.137, 0.381) | 4.5534 | 4.5533 | 5.4223 | 5.4225 |
| (0.155, 0.176, 0.295) | 4.5087 | 4.5084 | 5.4346 | 5.4347 |
| (0.262, 0.121, −0.493) | 4.5744 | 4.5744 | 5.4318 | 5.4316 |
| (0.237, 0.145, 0.481) | 4.5653 | 4.5653 | 5.4304 | 5.4305 |
| (0.214, 0.137, −0.453) | 4.5452 | 4.5454 | 5.4327 | 5.4329 |
| (0.155, 0.176, 0.462) | 4.5090 | 4.5089 | 5.4327 | 5.4329 |
| (0.262, −0.129, 0.341) | 4.4061 | 4.4061 | 5.3983 | 5.3982 |
| (0.237, −0.105, 0.315) | 4.4119 | 4.4117 | 5.3931 | 5.3931 |
| (0.214, −0.113, 0.381) | 4.3936 | 4.3936 | 5.3931 | 5.3931 |
| (0.155, −0.074, 0.295) | 4.3782 | 4.3780 | 5.3887 | 5.3888 |
| (0.387, −0.004, −0.493) | 4.5632 | 4.5632 | 5.4394 | 5.4394 |
| (0.362, 0.02, 0.481) | 4.5726 | 4.5726 | 5.4367 | 5.4365 |
| (0.339, 0.012, −0.453) | 4.5581 | 4.5580 | 5.4343 | 5.4342 |
| (0.28, 0.051, 0.462) | 4.5658 | 4.5658 | 5.4219 | 5.4218 |
| (0.387, 0.121, −0.493) | 4.5710 | 4.5710 | 5.4409 | 5.4410 |
| (0.362, 0.145, 0.481) | 4.5697 | 4.5696 | 5.4393 | 5.4392 |
| (0.339, 0.137, −0.453) | 4.5782 | 4.5781 | 5.4420 | 5.4417 |
| (0.28, 0.176, 0.462) | 4.5709 | 4.5706 | 5.4362 | 5.4361 |
| (−0.488, −0.004, −0.493) | 4.5699 | 4.5700 | 5.4471 | 5.4470 |
| (0.487, 0.02, 0.481) | 4.5691 | 4.5692 | 5.4470 | 5.4469 |
| (0.464, 0.012, −0.453) | 4.5696 | 4.5697 | 5.4468 | 5.4468 |
| (0.405, 0.051, 0.462) | 4.5797 | 4.5798 | 5.4439 | 5.4436 |

Over all the bands, weighted by how near each level is to its edge, the root mean square miss is 0.1 meV. The series overshoots the calculated edges by 14 meV at most.

### Valleys and band edges

A valley is a minimum of a band's distance from the gap. Minima with a barrier of under 15 meV between them count as one valley, which is placed at a point of symmetry if it holds one, and its depth is that of its lowest point. These lie within 0.3 eV of their edge. Copies are those that symmetry makes, less any that are joined in that way, and more copies or bands hold more carriers at the same energy. Each band here holds one electron to a cell, since the two spins are counted apart.

| Carriers | k | Depth (eV) | Copies | Bands |
| --- | --- | --- | --- | --- |
| holes | (−0.333, −0.095, −0.479) | 0.000 | 2 | 2 |
| electrons | (0, 0, 0.5) | 0.000 | 1 | 2 |
| electrons | (0.5, 0.5, 0.5) | 0.294 | 1 | 2 |

The highest valence band is 0.34 eV wide among the calculated points, and the lowest conduction band 0.19 eV.

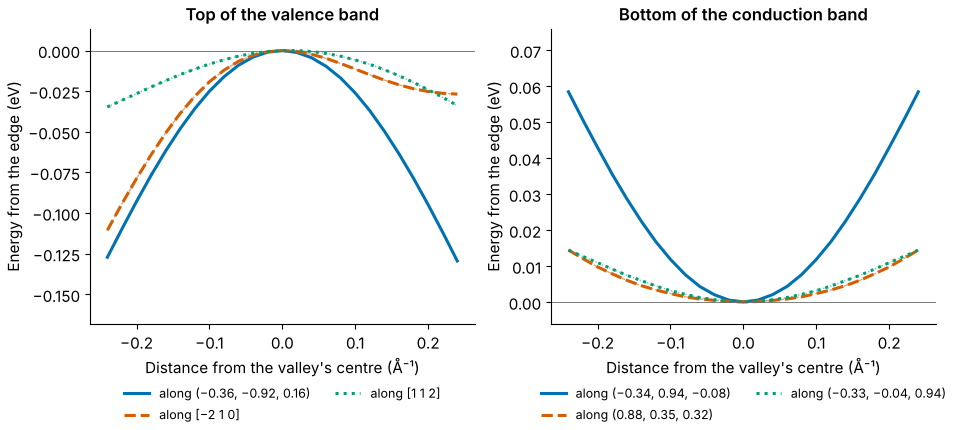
The interpolated bands of TaTlRuO5 (S71) near each edge, in r²SCAN+U, along the three principal axes of that side's conductivity. Thick lines are the band at the edge, and thin ones any of the next three that come into view. The two panels have their own scales.

The band at the holes' edge, in eV from that edge, through k = (−0.333, −0.095, −0.479):

| Distance (Å⁻¹) | Along (−0.36, −0.92, 0.16) | Along [−2 1 0] | Along [1 1 2] |
| --- | --- | --- | --- |
| −0.24 | −0.1271 | −0.1105 | −0.0347 |
| −0.22 | −0.1097 | −0.0942 | −0.0306 |
| −0.20 | −0.0928 | −0.0787 | −0.0265 |
| −0.18 | −0.0767 | −0.0641 | −0.0224 |
| −0.16 | −0.0617 | −0.0507 | −0.0185 |
| −0.14 | −0.0480 | −0.0386 | −0.0148 |
| −0.12 | −0.0357 | −0.0281 | −0.0114 |
| −0.10 | −0.0250 | −0.0192 | −0.0083 |
| −0.08 | −0.0161 | −0.0121 | −0.0057 |
| −0.06 | −0.0090 | −0.0066 | −0.0034 |
| −0.04 | −0.0040 | −0.0029 | −0.0017 |
| −0.02 | −0.0010 | −0.0007 | −0.0006 |
| 0.00 | 0.0000 | 0.0000 | 0.0000 |
| 0.02 | −0.0012 | −0.0006 | 0.0000 |
| 0.04 | −0.0044 | −0.0023 | −0.0006 |
| 0.06 | −0.0097 | −0.0048 | −0.0018 |
| 0.08 | −0.0169 | −0.0080 | −0.0035 |
| 0.10 | −0.0261 | −0.0114 | −0.0058 |
| 0.12 | −0.0370 | −0.0149 | −0.0085 |
| 0.14 | −0.0496 | −0.0182 | −0.0118 |
| 0.16 | −0.0635 | −0.0211 | −0.0155 |
| 0.18 | −0.0786 | −0.0235 | −0.0196 |
| 0.20 | −0.0948 | −0.0252 | −0.0241 |
| 0.22 | −0.1118 | −0.0263 | −0.0288 |
| 0.24 | −0.1294 | −0.0268 | −0.0338 |

Its rise is its mean move away from the gap at ±0.04 Å⁻¹, and a parabola has m/mₑ = 3.81 eV Å² × k² over that rise. These masses are the fitted series' at this one point, and the next section's average over all the warm carriers.

| Along | Rise (meV) | Mass (mₑ) |
| --- | --- | --- |
| (−0.36, −0.92, 0.16) | 4.20 | 1.5 |
| [−2 1 0] | 2.60 | 2.3 |
| [1 1 2] | 1.15 | 5.3 |

The band at the electrons' edge, in eV from that edge, through k = (0, 0, 0.5):

| Distance (Å⁻¹) | Along (−0.34, 0.94, −0.08) | Along (0.88, 0.35, 0.32) | Along (−0.33, −0.04, 0.94) |
| --- | --- | --- | --- |
| −0.24 | 0.0585 | 0.0145 | 0.0145 |
| −0.22 | 0.0506 | 0.0121 | 0.0127 |
| −0.20 | 0.0430 | 0.0098 | 0.0110 |
| −0.18 | 0.0356 | 0.0079 | 0.0092 |
| −0.16 | 0.0288 | 0.0061 | 0.0075 |
| −0.14 | 0.0225 | 0.0046 | 0.0060 |
| −0.12 | 0.0168 | 0.0034 | 0.0045 |
| −0.10 | 0.0119 | 0.0024 | 0.0032 |
| −0.08 | 0.0077 | 0.0015 | 0.0022 |
| −0.06 | 0.0044 | 0.0009 | 0.0013 |
| −0.04 | 0.0021 | 0.0005 | 0.0007 |
| −0.02 | 0.0006 | 0.0002 | 0.0003 |
| 0.00 | 0.0001 | 0.0001 | 0.0001 |
| 0.02 | 0.0006 | 0.0002 | 0.0003 |
| 0.04 | 0.0021 | 0.0005 | 0.0007 |
| 0.06 | 0.0044 | 0.0009 | 0.0013 |
| 0.08 | 0.0077 | 0.0015 | 0.0022 |
| 0.10 | 0.0119 | 0.0024 | 0.0032 |
| 0.12 | 0.0168 | 0.0034 | 0.0045 |
| 0.14 | 0.0225 | 0.0046 | 0.0060 |
| 0.16 | 0.0288 | 0.0061 | 0.0075 |
| 0.18 | 0.0356 | 0.0079 | 0.0092 |
| 0.20 | 0.0430 | 0.0098 | 0.0110 |
| 0.22 | 0.0506 | 0.0121 | 0.0127 |
| 0.24 | 0.0585 | 0.0145 | 0.0145 |

Its rises and masses are found in the same way.

| Along | Rise (meV) | Mass (mₑ) |
| --- | --- | --- |
| (−0.34, 0.94, −0.08) | 2.00 | 3.0 |
| (0.88, 0.35, 0.32) | 0.40 | 15 |
| (−0.33, −0.04, 0.94) | 0.60 | 10 |

### Effective masses

The mass that counts for conduction averages over every valley and band that the carriers occupy. With one time τ between collisions, σ = ne²τ/m, so the calculated σ/τ and n give the tensor 1/m without any knowledge of τ.

For holes at 300 K, BoltzTraP2 returned these densities and conductivities, with σ/τ in 10¹⁶ S/(m s):

| Fermi level into the band (eV) | Holes per cm³ | xx | xy | xz | yy | yz | zz |
| --- | --- | --- | --- | --- | --- | --- | --- |
| −0.270 | 1.02×10¹⁶ | 0.0067 | 0.0032 | −0.0009 | 0.0136 | −0.0016 | 0.0035 |
| −0.250 | 2.22×10¹⁶ | 0.0145 | 0.0069 | −0.0019 | 0.0295 | −0.0036 | 0.0075 |
| −0.230 | 4.81×10¹⁶ | 0.0315 | 0.0149 | −0.0042 | 0.0640 | −0.0077 | 0.0163 |
| −0.210 | 1.04×10¹⁷ | 0.0683 | 0.0324 | −0.0091 | 0.1388 | −0.0168 | 0.0354 |
| −0.190 | 2.26×10¹⁷ | 0.1480 | 0.0702 | −0.0198 | 0.3008 | −0.0364 | 0.0767 |
| −0.170 | 4.90×10¹⁷ | 0.3207 | 0.1521 | −0.0428 | 0.6518 | −0.0789 | 0.1663 |
| −0.150 | 1.06×10¹⁸ | 0.6947 | 0.3296 | −0.0927 | 1.4120 | −0.1708 | 0.3602 |
| −0.130 | 2.30×10¹⁸ | 1.5041 | 0.7139 | −0.2007 | 3.0569 | −0.3697 | 0.7797 |
| −0.110 | 4.97×10¹⁸ | 3.2516 | 1.5450 | −0.4337 | 6.6084 | −0.7990 | 1.6851 |
| −0.090 | 1.07×10¹⁹ | 7.0081 | 3.3371 | −0.9339 | 14.2420 | −1.7205 | 3.6298 |
| −0.070 | 2.30×10¹⁹ | 15.0068 | 7.1789 | −1.9956 | 30.4937 | −3.6771 | 7.7637 |
| −0.050 | 4.88×10¹⁹ | 31.7128 | 15.3143 | −4.1988 | 64.4202 | −7.7394 | 16.3665 |

Between those rows, the 1.0×10¹⁷ holes per cm³ of a net doping of 10¹⁷ have this σ/τ, in the same unit:

```
    0.065505     0.031067    -0.008745
    0.031067     0.133133    -0.016108
   -0.008745    -0.016108     0.033963
```

Dividing by ne²/mₑ = 0.2818, also in that unit, gives 1/m in 1/mₑ:

```
    0.23246     0.11025    -0.03103
    0.11025     0.47245    -0.05716
   -0.03103    -0.05716     0.12052
```

Its principal masses are 1.9 along (0.36, 0.92, −0.16), 5.3 along [2 −1 0] and 9.1 along [1 1 2]. The conductivity mass of grains side by side is their harmonic mean, 3.63 mₑ. The Fermi level lies 0.211 eV from the edge, inside the gap, where one parabolic band of free electrons would hold 7.14×10¹⁵ per cm³. The density-of-states mass is therefore (1.00×10¹⁷/7.14×10¹⁵)^(2/3) = 5.81 mₑ.

With four different tenths of the k-points left out of the fit, though never the two at the edges, the conductivity mass is 3.627, 3.635, 3.628 and 3.640. Its largest change, 0.0078 mₑ, is taken as the error from the sampling.

For electrons at 300 K, BoltzTraP2 returned these densities and conductivities, with σ/τ in 10¹⁶ S/(m s):

| Fermi level into the band (eV) | Electrons per cm³ | xx | xy | xz | yy | yz | zz |
| --- | --- | --- | --- | --- | --- | --- | --- |
| −0.298 | 1.17×10¹⁶ | 0.0018 | −0.0010 | 0.0003 | 0.0042 | −0.0002 | 0.0009 |
| −0.278 | 2.54×10¹⁶ | 0.0040 | −0.0021 | 0.0007 | 0.0092 | −0.0005 | 0.0020 |
| −0.258 | 5.50×10¹⁶ | 0.0087 | −0.0046 | 0.0015 | 0.0199 | −0.0010 | 0.0044 |
| −0.238 | 1.19×10¹⁷ | 0.0188 | −0.0100 | 0.0032 | 0.0432 | −0.0021 | 0.0096 |
| −0.218 | 2.59×10¹⁷ | 0.0408 | −0.0217 | 0.0069 | 0.0937 | −0.0046 | 0.0208 |
| −0.198 | 5.60×10¹⁷ | 0.0884 | −0.0471 | 0.0149 | 0.2031 | −0.0100 | 0.0451 |
| −0.178 | 1.21×10¹⁸ | 0.1915 | −0.1021 | 0.0323 | 0.4401 | −0.0217 | 0.0976 |
| −0.158 | 2.63×10¹⁸ | 0.4148 | −0.2211 | 0.0699 | 0.9535 | −0.0470 | 0.2115 |
| −0.138 | 5.70×10¹⁸ | 0.8981 | −0.4788 | 0.1512 | 2.0642 | −0.1017 | 0.4577 |
| −0.118 | 1.23×10¹⁹ | 1.9417 | −1.0353 | 0.3260 | 4.4619 | −0.2193 | 0.9887 |
| −0.098 | 2.66×10¹⁹ | 4.1851 | −2.2321 | 0.6988 | 9.6141 | −0.4706 | 2.1279 |
| −0.078 | 5.72×10¹⁹ | 8.9626 | −4.7834 | 1.4791 | 20.5744 | −0.9978 | 4.5425 |

Between those rows, the 1.0×10¹⁷ electrons per cm³ of a net doping of 10¹⁷ have this σ/τ, in the same unit:

```
    0.015766    -0.008404     0.002659
   -0.008404     0.036241    -0.001788
    0.002659    -0.001788     0.008039
```

Dividing by ne²/mₑ = 0.2818, also in that unit, gives 1/m in 1/mₑ:

```
    0.05595    -0.02982     0.00944
   -0.02982     0.12861    -0.00634
    0.00944    -0.00634     0.02853
```

Its principal masses are 7.1 along (−0.34, 0.94, −0.08), 21 along (0.88, 0.35, 0.32) and over 30 along (−0.33, −0.04, 0.94). The conductivity mass of grains side by side is their harmonic mean, 14.1 mₑ. The Fermi level lies 0.243 eV from the edge, inside the gap, where one parabolic band of free electrons would hold 2.11×10¹⁵ per cm³. The density-of-states mass is therefore (1.00×10¹⁷/2.11×10¹⁵)^(2/3) = 13.1 mₑ.

With four different tenths of the k-points left out of the fit, though never the two at the edges, the conductivity mass is 14.13, 14.14, 14.09 and 14.10. Its largest change, 0.057 mₑ, is taken as the error from the sampling. BoltzTraP2's four fits and sums, for both carriers, took 12 s on 4 CPUs (AMD EPYC).

Hotter carriers reach further from the edge, where a band is no longer a parabola and other valleys begin:

| Carriers | T (K) | Lightest | Middle | Heaviest | Conductivity mass | Density-of-states mass |
| --- | --- | --- | --- | --- | --- | --- |
| holes | 300 | 1.90 | 5.25 | 9.14 | 3.63 | 5.81 |
| holes | 600 | 2.38 | 7.60 | 12.2 | 4.73 | 5.86 |
| holes | 900 | 3.00 | 10.0 | 15.7 | 6.04 | 5.53 |
| electrons | 300 | 7.14 | 21.0 | over 30 | 14.1 | 13.1 |
| electrons | 600 | 11.5 | over 30 | over 30 | 22.6 | 11.4 |
| electrons | 900 | 16.0 | over 30 | over 30 | over 30 | 9.73 |

### The undoped crystal

A band holds carriers as N = 2(m kT/2πħ²)^(3/2) levels at its edge would, with m the density-of-states mass above. Heat then excites nᵢ = √(N_c N_v) exp(−E_g/2kT) of each kind. The gap is 0.798 eV, as these bands have it, and is kept at its value for atoms at rest.

| T (K) | N_c (per cm³) | N_v (per cm³) | E_g/2kT | nᵢ (per cm³) | Fermi level above the valence top (eV) |
| --- | --- | --- | --- | --- | --- |
| 300 | 1.19×10²¹ | 3.51×10²⁰ | 15.43 | 1.28×10¹⁴ | 0.383 |
| 600 | 2.74×10²¹ | 1.01×10²¹ | 7.72 | 7.39×10¹⁷ | 0.373 |
| 900 | 3.96×10²¹ | 1.70×10²¹ | 5.14 | 1.51×10¹⁹ | 0.366 |

### Limits

A mass's error bar is its largest change when a tenth of the k-points is left out of the fit. That covers the sampling alone, and not the functional or the model. Spin–orbit coupling is left out of S57, though heavy elements make up much of a band edge in the run that relaxed the cell, so that side's mass is uncertain. Any open shell's filling is the one in which the run settled, and wasn't compared with others. No Boltzmann mobility is given. Moments that heat has disordered would scatter the carriers and change their bands, which this calculation leaves out. Whether the crystal can be doped is a question for its defects.

## Thermoelectric transport in TaTlRuO5 (S71)

The bands are VASP's, in r²SCAN, with a Hubbard U where the polymorph has one.

The values are those of state S57, which stands for the polymorph. The bands, and any rates of scattering, are those of the calculation of the carriers.

### From the bands alone

The Seebeck coefficient S is the mean entropy that a carrier takes with it, over its charge. It depends on how the time between collisions changes with energy, and not on its size, so with few carriers, all of one kind, the bands nearly settle it. Rigid bands are filled to each doping. Two simple models show how much it hangs on the scattering: one time for all carriers, and a rate in proportion to the density of states, as sound waves give. σ/τ is the conductivity for each second of that one time. A mean S is tr(σS)/tr σ, in which each direction counts by its conductivity, so off-diagonal terms can put it outside the three entries shown. The second model's rate can turn the sign of S, which is that model's doing and no prediction. Where heat excites about as many carriers as the doping gives, electrons and holes cancel in S, which then hangs on the gap and on the ratio of their times.

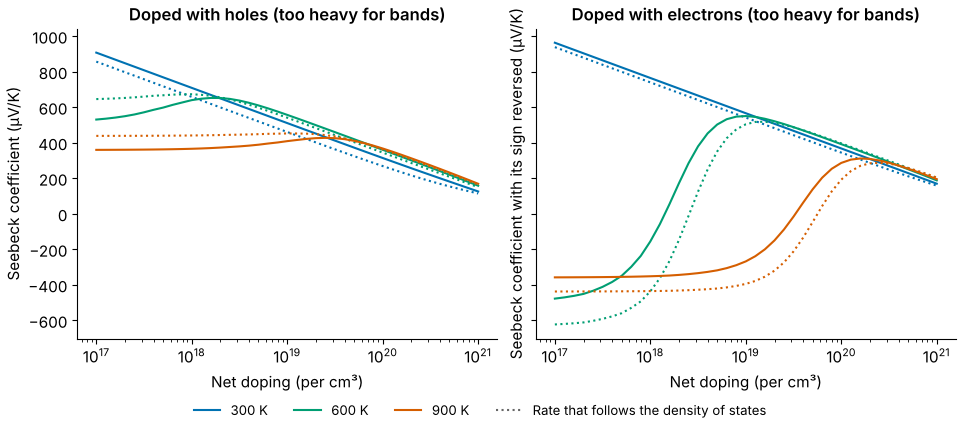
The Seebeck coefficient of TaTlRuO5 (S71) from its bands alone, for grains side by side. Solid lines give every carrier the same time between collisions, and dotted ones a rate of scattering in proportion to the density of states. Where the carriers are too heavy for bands, the values are only formal.

With holes, which are too heavy for band transport, so that these are formal values, BoltzTraP2's sums give the following, with S in μV/K:

| T (K) | Net doping per cm³ | Fermi level into the band (eV) | S xx | S yy | S zz | Mean S | Mean S in the second model | σ/τ (S/(m s)) |
| --- | --- | --- | --- | --- | --- | --- | --- | --- |
| 300 | 10¹⁷ | −0.211 | +906 | +902 | +900 | +907 | +856 | 7.75×10¹⁴ |
| 300 | 3×10¹⁷ | −0.183 | +812 | +808 | +806 | +812 | +762 | 2.33×10¹⁵ |
| 300 | 10¹⁸ | −0.152 | +708 | +704 | +702 | +709 | +658 | 7.75×10¹⁵ |
| 300 | 3×10¹⁸ | −0.123 | +613 | +609 | +607 | +614 | +563 | 2.32×10¹⁶ |
| 300 | 10¹⁹ | −0.092 | +510 | +506 | +504 | +510 | +460 | 7.74×10¹⁶ |
| 300 | 3×10¹⁹ | −0.063 | +415 | +411 | +410 | +416 | +367 | 2.31×10¹⁷ |
| 300 | 10²⁰ | −0.030 | +313 | +309 | +308 | +314 | +268 | 7.62×10¹⁷ |
| 300 | 3×10²⁰ | +0.002 | +222 | +217 | +217 | +223 | +187 | 2.22×10¹⁸ |
| 300 | 10²¹ | +0.048 | +124 | +119 | +122 | +125 | +114 | 6.76×10¹⁸ |
| 600 | 10¹⁷ | −0.370 | +481 | +459 | +529 | +530 | +645 | 5.57×10¹⁵ |
| 600 | 3×10¹⁷ | −0.363 | +523 | +503 | +566 | +568 | +658 | 6.15×10¹⁵ |
| 600 | 10¹⁸ | −0.340 | +613 | +600 | +636 | +640 | +673 | 8.78×10¹⁵ |
| 600 | 3×10¹⁸ | −0.298 | +633 | +626 | +636 | +640 | +633 | 1.91×10¹⁶ |
| 600 | 10¹⁹ | −0.238 | +556 | +550 | +553 | +557 | +541 | 5.99×10¹⁶ |
| 600 | 3×10¹⁹ | −0.181 | +464 | +458 | +460 | +464 | +447 | 1.78×10¹⁷ |
| 600 | 10²⁰ | −0.118 | +361 | +355 | +356 | +360 | +344 | 5.89×10¹⁷ |
| 600 | 3×10²⁰ | −0.057 | +265 | +260 | +261 | +265 | +251 | 1.73×10¹⁸ |
| 600 | 10²¹ | +0.018 | +159 | +153 | +154 | +158 | +150 | 5.35×10¹⁸ |
| 900 | 10¹⁷ | −0.366 | +320 | +304 | +356 | +360 | +438 | 8.42×10¹⁶ |
| 900 | 3×10¹⁷ | −0.365 | +322 | +306 | +357 | +361 | +439 | 8.46×10¹⁶ |
| 900 | 10¹⁸ | −0.364 | +327 | +311 | +362 | +366 | +441 | 8.59×10¹⁶ |
| 900 | 3×10¹⁸ | −0.358 | +341 | +326 | +375 | +378 | +445 | 9.00×10¹⁶ |
| 900 | 10¹⁹ | −0.341 | +379 | +366 | +405 | +409 | +452 | 1.07×10¹⁷ |
| 900 | 3×10¹⁹ | −0.298 | +414 | +405 | +423 | +426 | +437 | 1.74×10¹⁷ |
| 900 | 10²⁰ | −0.216 | +367 | +361 | +364 | +367 | +362 | 4.75×10¹⁷ |
| 900 | 3×10²⁰ | −0.129 | +279 | +273 | +274 | +277 | +271 | 1.36×10¹⁸ |
| 900 | 10²¹ | −0.022 | +171 | +165 | +165 | +169 | +164 | 4.19×10¹⁸ |

With four different tenths of the k-points left out of the fit, the mean S at 300 K and 10¹⁹ holes per cm³ is +509.9, +510.5, +510.0 and +510.5.

With electrons, which are too heavy for band transport, so that these are formal values, BoltzTraP2's sums give the following, with S in μV/K:

| T (K) | Net doping per cm³ | Fermi level into the band (eV) | S xx | S yy | S zz | Mean S | Mean S in the second model | σ/τ (S/(m s)) |
| --- | --- | --- | --- | --- | --- | --- | --- | --- |
| 300 | 10¹⁷ | −0.243 | −974 | −959 | −957 | −963 | −938 | 2.00×10¹⁴ |
| 300 | 3×10¹⁷ | −0.214 | −879 | −864 | −863 | −868 | −843 | 6.00×10¹⁴ |
| 300 | 10¹⁸ | −0.183 | −775 | −760 | −759 | −764 | −739 | 2.00×10¹⁵ |
| 300 | 3×10¹⁸ | −0.155 | −681 | −666 | −664 | −670 | −645 | 6.00×10¹⁵ |
| 300 | 10¹⁹ | −0.123 | −577 | −562 | −560 | −566 | −541 | 2.00×10¹⁶ |
| 300 | 3×10¹⁹ | −0.095 | −482 | −467 | −466 | −471 | −447 | 5.98×10¹⁶ |
| 300 | 10²⁰ | −0.063 | −378 | −363 | −363 | −367 | −344 | 1.97×10¹⁷ |
| 300 | 3×10²⁰ | −0.033 | −283 | −268 | −270 | −273 | −252 | 5.77×10¹⁷ |
| 300 | 10²¹ | +0.003 | −178 | −163 | −170 | −169 | −158 | 1.76×10¹⁸ |
| 600 | 10¹⁷ | −0.421 | +428 | +402 | +478 | +478 | +623 | 5.11×10¹⁵ |
| 600 | 3×10¹⁷ | −0.415 | +369 | +340 | +419 | +417 | +595 | 4.74×10¹⁵ |
| 600 | 10¹⁸ | −0.392 | +144 | +107 | +165 | +156 | +437 | 4.09×10¹⁵ |
| 600 | 3×10¹⁸ | −0.350 | −299 | −321 | −342 | −359 | −94 | 4.98×10¹⁵ |
| 600 | 10¹⁹ | −0.290 | −539 | −533 | −547 | −550 | −504 | 1.28×10¹⁶ |
| 600 | 3×10¹⁹ | −0.233 | −496 | −485 | −493 | −492 | −490 | 3.74×10¹⁶ |
| 600 | 10²⁰ | −0.170 | −398 | −386 | −394 | −392 | −396 | 1.23×10¹⁷ |
| 600 | 3×10²⁰ | −0.112 | −303 | −291 | −298 | −296 | −302 | 3.63×10¹⁷ |
| 600 | 10²¹ | −0.044 | −195 | −182 | −191 | −188 | −197 | 1.13×10¹⁸ |
| 900 | 10¹⁷ | −0.432 | +319 | +303 | +355 | +358 | +438 | 8.38×10¹⁶ |
| 900 | 3×10¹⁷ | −0.431 | +317 | +301 | +353 | +357 | +437 | 8.34×10¹⁶ |
| 900 | 10¹⁸ | −0.429 | +312 | +296 | +349 | +352 | +435 | 8.21×10¹⁶ |
| 900 | 3×10¹⁸ | −0.424 | +295 | +278 | +333 | +336 | +428 | 7.88×10¹⁶ |
| 900 | 10¹⁹ | −0.407 | +231 | +211 | +266 | +268 | +395 | 6.96×10¹⁶ |
| 900 | 3×10¹⁹ | −0.364 | +39 | +18 | +37 | +33 | +228 | 6.19×10¹⁶ |
| 900 | 10²⁰ | −0.283 | −255 | −258 | −280 | −286 | −192 | 1.01×10¹⁷ |
| 900 | 3×10²⁰ | −0.197 | −289 | −282 | −289 | −290 | −284 | 2.67×10¹⁷ |
| 900 | 10²¹ | −0.096 | −200 | −192 | −194 | −195 | −204 | 8.20×10¹⁷ |

With four different tenths of the k-points left out of the fit, the mean S at 300 K and 10¹⁹ electrons per cm³ is −566.0, −566.2, −565.7 and −565.8.

### Limits

The error bar on a Seebeck coefficient from the bands alone is its largest change when a tenth of the k-points is left out of the fit. That covers the sampling alone, and not the functional or the model. Spin–orbit coupling is left out of S57, though heavy elements make up much of a band edge in the run that relaxed the cell, so that side's mass is uncertain. U − J is 2.3 eV on Ru d, as fixed by matching half of HSE06's gap in this compound. The moments were started opposed, as in the lowest of the calculated orders that fit this cell, and the cell ended with 0.0 μB. That state is kept at every temperature. Any open shell's filling is the one in which the run settled, and wasn't compared with others. No power factor is given. Moments that heat has disordered would scatter the carriers and change their bands, which this calculation leaves out. The holes are so heavy that they may hop, and the Seebeck coefficient of a band then doesn't apply. The electrons are so heavy that they may hop, and the Seebeck coefficient of a band then doesn't apply. The bands are taken as rigid, and as they are at 0 K. Whether the crystal can be doped so far, or survives these temperatures, isn't decided here.
